# Simulated properties of Ga2Ir3Pb3O12, polymorph S58

The nominal charges in Ga2Ir3Pb3O12 are Ga +3, Ir +4, Pb +2 and O -2. A structure search gave the polymorphs and their orderings their names. “The learned potential” is the interatomic potential of that search. Our DFT code, like VASP, is a plane-wave DFT code. r²SCAN+EpsX is a hybrid whose share of exact exchange is set by the crystal's calculated ε∞. These logs supplement a report on the compound, whose other calculations supply the inputs that aren't derived here.

S349, an ordered state of polymorph S58, as relaxed in r²SCAN+rVV10 with no U, in fractional coordinates:
P1; a 6.088, b 7.037, c 7.592, α 67.3, β 82.5, γ 68.0
Ga 0.339 0.654 0.827
Ga 0.159 0.359 0.183
Ir 0.680 0.330 0.176
Ir 0.495 0.995 0.498
Ir 0.850 0.654 0.831
Pb 0.392 0.048 0.958
Pb 0.857 0.254 0.655
Pb 0.136 0.747 0.351
O 0.243 0.982 0.691
O 0.295 0.022 0.299
O 0.466 0.334 0.994
O 0.137 0.612 0.675
O 0.392 0.331 0.352
O 0.072 0.666 0.004
O 0.973 0.329 0.000
O 0.612 0.661 0.652
O 0.876 0.377 0.334
O 0.573 0.654 0.007
O 0.696 0.973 0.698
O 0.756 0.016 0.317
Ga has 6 O at 1.93–2.20 Å; Ir has 6 O at 1.94–2.09 Å; Pb has 3 to 6 O at 2.25–2.68 Å (uncounted ones from 2.75).
By those neighbours, the Ga polyhedra share edges with one another and form isolated groups; the Ir polyhedra share edges with one another and form chains; the Pb polyhedra share corners with one another and form chains. All the bonds between cations and anions together form a three-dimensional network.

A calculation below may use another cell or other axes, or relax the structure again.

## Magnetism of Ga2Ir3Pb3O12, polymorph S58

These runs look for the magnetic ground state. They fix a Hubbard U, try several fillings of the open shells, and go on to compare spin orders where there are any to compare.

Starting structure, polymorph S58 (state S349), as r²SCAN+rVV10 relaxed it
atoms  volume (Å³ an atom)
20     13.908

Our DFT code, linear response in r²SCAN+U, polymorph S58, in a first state, with U in = Ir 4.0 eV, cell repeated 2×1×1
Crystal: 40 atoms, lattice volume = 556.301 Å³
Ir (atom 14 and its equivalents): n₀ = 6.9731, χ₀ = -0.2755 eV⁻¹, χ = -0.1393 eV⁻¹, U = 3.551 eV
Ir (atom 15 and its equivalents): n₀ = 6.9702, χ₀ = -0.2720 eV⁻¹, χ = -0.1380 eV⁻¹, U = 3.572 eV
Ir (atom 16 and its equivalents): n₀ = 6.9850, χ₀ = -0.2816 eV⁻¹, χ = -0.1401 eV⁻¹, U = 3.586 eV

Our DFT code, linear response in r²SCAN+U, polymorph S58, in the lowest state of the search below, with U in = Ir 3.57 eV, cell repeated 2×1×1
Crystal: 40 atoms, lattice volume = 556.301 Å³
Ir (atom 14 and its equivalents): n₀ = 6.9812, χ₀ = -0.2794 eV⁻¹, χ = -0.1403 eV⁻¹, U = 3.547 eV
Ir (atom 15 and its equivalents): n₀ = 6.9777, χ₀ = -0.2762 eV⁻¹, χ = -0.1391 eV⁻¹, U = 3.568 eV
Ir (atom 16 and its equivalents): n₀ = 6.9933, χ₀ = -0.2867 eV⁻¹, χ = -0.1414 eV⁻¹, U = 3.582 eV

U by element, polymorph S58. The U used comes from the state before the last search, as the mean over that element's sites, and the last column is how far it moves when recalculated in that search's lowest state
element  U used (eV)  from             change (eV)
Ir       3.57         linear response  0.0

Occupation-matrix control in r²SCAN+U, polymorph S58, Ir with 5 electrons: 5 of 5 starts converged (the shell has 1 high-spin filling), and the lowest 5 are listed
start                        above lowest (eV an ion)  gap (eV)  moments (μB)
↑ z2 xz yz x2-y2 xy, ↓ none  0.0000                    0.97      O |m| 0.00 to 0.15 Ir |m| 0.49 to 0.50
↑ z2 xz yz xy, ↓ xy          0.0000                    0.97      O |m| 0.00 to 0.15 Ir |m| 0.49 to 0.50
↑ z2 xz yz xy, ↓ xz          0.0000                    0.97      O |m| 0.00 to 0.15 Ir |m| 0.49 to 0.50
↑ xz yz xy, ↓ yz xy          0.0000                    0.97      O |m| 0.00 to 0.15 Ir |m| 0.49 to 0.50
↑ xz yz xy, ↓ xz xy          0.1086                    0.00      O |m| 0.01 to 0.14 Ir |m| 0.05 to 0.48

The routes to the ground state at that U, polymorph S58. Each is named for its start, which the run is free to leave. The fillings tried have the nominal charge's count of electrons, or one within an electron of it. Where none of them beat the state that the search began with, an element's lowest filling is that state's
route                          E (eV)         gap (eV)  moments (μB)
lowest of all                  -85998.3174    1.359     Ir +0.47,-0.48,+0.49
each element's lowest filling  -85998.21641   0.968     O |m| 0.00 to 0.15 Ir +0.49,+0.50,+0.50
Our code's search              -85998.3174    1.359     Ir +0.47,-0.48,+0.49
U-ramping                      not converged            none

The state that goes on, after relaxation of the cell and atoms in r²SCAN+U+D4, polymorph S58
state      atoms  volume (Å³ an atom)  space group  E (eV)        gap (eV)  moments (μB)
filling 1  20     14.082               P1           -86000.50699  1.166     O |m| 0.00 to 0.13 Ir +0.50,+0.51,+0.51

The primitive cell to which the supercells and wavevectors below refer, and its spins, polymorph S58
a =   6.0737   0.2832   0.1575  (Å; length 6.082)
b =   2.3301   6.6985   0.1765  (Å; length 7.094)
c =   0.6919   2.8507   7.1043  (Å; length 7.686)
element  fractional position   moment (μB)
Ir       0.6792 0.3321 0.1759  +0.50
Ir       0.4932 0.9959 0.4986  +0.51
Ir       0.8508 0.6547 0.8306  +0.51

Collinear spin orders in r²SCAN+U, polymorph S58: the lowest 14 of 30, each against parallel spins in its own supercell (rows of the matrix on the primitive cell)
supercell    spins   above parallel (meV a primitive cell)  gap (eV)
100/010/002  ududud  -79.661                                1.48
100/020/001  uudddu  -78.399                                1.51
101/010/002  ududud  -78.121                                1.52
110/020/001  uudddu  -76.810                                1.51
100/011/002  uudddu  -75.310                                1.50
100/010/001  udu     -71.817                                1.43
200/010/001  ududud  -70.936                                1.47
101/011/002  uudddu  -70.765                                1.50
200/010/001  uddduu  -60.969                                1.48
100/011/002  uuuddd  -60.678                                1.49
101/011/002  uuuddd  -59.006                                1.46
100/010/001  udd     -57.625                                1.34
101/010/002  uddduu  -55.713                                1.43
100/010/002  uddduu  -51.701                                1.43

The order that is called the lowest from here on, polymorph S58
ududud in 100/010/002

Our DFT code, HSE06, polymorph S58, the lowest order, run in supercell 100/010/002
Crystal: 40 atoms, lattice volume = 563.286 Å³
Magnetization: 0.0000 μB (191.0000 up, 191.0000 down)
Absolute magnetization: 5.7412 μB (∫|ρ↑−ρ↓|, with the PAW one-centre terms)
E sigma→0 (E₀):  -171811.499443 eV

Our DFT code, HSE06, polymorph S58, a rival (udu in 100/010/001), run in supercell 100/010/002
Crystal: 40 atoms, lattice volume = 563.286 Å³
Magnetization: 2.0000 μB (192.0000 up, 190.0000 down)
Absolute magnetization: 5.7733 μB (∫|ρ↑−ρ↓|, with the PAW one-centre terms)
E sigma→0 (E₀):  -171811.480509 eV

That rival above the lowest order, polymorph S58. It is the closest among the orders that fit one supercell with the lowest, kept their moments before the hybrid and differ from it in the fitted pairs' alignments. The hybrid's difference is rounded to a hundredth of a meV
functional  meV a primitive cell
r²SCAN+U    7.844
HSE06       9.470
other orders that lie below that rival in r²SCAN+U and weren't run in HSE06: 4, the nearest within 1.262 meV of the lowest

The lowest order after its own relaxation in r²SCAN+U+D4, polymorph S58. A supercell has its own k-mesh, so this energy doesn't compare with the primitive cell's
state         atoms  volume (Å³ an atom)  space group  E (eV)         gap (eV)  moments (μB)
lowest order  40     14.048               P1           -172001.19085  1.484     Ir +0.48,-0.49,+0.50,-0.48,+0.49,-0.50



Our DFT code, the lowest of the runs with spin–orbit coupling, polymorph S58. Fully relativistic potentials give this energy a zero of its own.
r²SCAN+U gives a shell that isn't half full too little orbital moment, in an f shell by several times, so its orbital and total moments here are unreliable
Magnetization: |M| = 0.0000 μB,  M = (-0.0000, -0.0000, +0.0000) μB
E sigma→0 (E₀):  -171636.227237 eV
--- Hubbard shell moments (per corrected site; Tr N in electrons; μ in μ_B) ---
  shell 0 (Ir): Tr N=6.9529  μ_S=(-0.1313, -0.2672, +0.5613)  μ_L=(+0.0452, -0.1856, +0.1716)  μ=(-0.0861, -0.4529, +0.7330)
  shell 1 (Ir): Tr N=6.9575  μ_S=(+0.1426, +0.2174, -0.5608)  μ_L=(+0.0604, -0.0799, -0.1995)  μ=(+0.2030, +0.1375, -0.7603)
  shell 2 (Ir): Tr N=6.9608  μ_S=(-0.1670, -0.2623, +0.5641)  μ_L=(-0.1372, -0.1838, +0.2786)  μ=(-0.3042, -0.4461, +0.8427)
  shell 3 (Ir): Tr N=6.9529  μ_S=(+0.1313, +0.2672, -0.5613)  μ_L=(-0.0452, +0.1856, -0.1716)  μ=(+0.0861, +0.4529, -0.7330)
  shell 4 (Ir): Tr N=6.9575  μ_S=(-0.1426, -0.2174, +0.5608)  μ_L=(-0.0604, +0.0799, +0.1995)  μ=(-0.2030, -0.1375, +0.7603)
  (the other shells' lines are left out)

Our DFT code, high-frequency dielectric tensor by linear response in HSE06, polymorph S58, and the hybrid's share of exact exchange
  5.356    0.034   -0.048
  0.034    5.043   -0.230
 -0.048   -0.230    5.782
3 / trace = 3 / 16.182 = 0.185
Our DFT code warned that the k-mesh looks too coarse for this response.

On the structure relaxed in r2SCAN+EpsX+D4, polymorph S58 (40 atoms, P1, 13.853 Å³ an atom). The gaps are between the points of a coarse k-mesh, and so are upper limits
method and order                E (eV)         gap (eV)  net moment (μB)  moments (μB)
r2SCAN+EpsX+D4, lowest order    -171975.62496  2.068     0.0              Ir +0.47,-0.48,+0.48,-0.47,+0.48,-0.48
r2SCAN+EpsX+D4, parallel spins  -171975.41776  1.626     6.0              O |m| 0.00 to 0.15 Ir +0.49,+0.50,+0.50,+0.49,+0.50,+0.50
HSE06+D4, lowest order          -171822.41147  1.557     0.0              Ir +0.46,-0.46,+0.47,-0.46,+0.46,-0.47

The lowest order's own cell after that relaxation, and its moments over 0.3 μB, polymorph S58
a =   6.0363   0.2764   0.1513  (Å; length 6.045)
b =   2.3098   6.6646   0.1730  (Å; length 7.056)
c =  -0.9518  -0.9927  13.9556  (Å; length 14.023)
element  fractional position   moment (μB)
Ir       0.6802 0.4185 0.0877  +0.47
Ir       0.4936 0.2454 0.2493  -0.48
Ir       0.8501 0.0706 0.4153  +0.48
Ir       0.6802 0.9185 0.5877  -0.47
Ir       0.4936 0.7453 0.7493  +0.48
Ir       0.8501 0.5706 0.9153  -0.48

### Limits

An order is the lowest only among the collinear ones that were tried, and on the one state of the open shells that they started from. Any temperature is for classical spins with fitted couplings. For an open f shell that isn't half filled, those leave out the shell's large anisotropy, and the temperature is no prediction.

## Charges and bonding of Ga2Ir3Pb3O12 in polymorph S58

It is one ordered structure, in space group P1.

Bader's analysis divides space at the surfaces across which the electron density has no gradient, so that each nucleus has a basin. The basins were found in the density of all electrons, rebuilt from the projector-augmented waves, with the weights of Yu and Trinkle in critic2. The smooth valence density was then added up in them, since a grid can't resolve the cusps at the nuclei.

The cell has 20 atoms, and these vectors in Å, which fix the axes x, y and z and all fractional coordinates: a₁ = (6.0797, 0.2803, 0.1493); a₂ = (2.3337, 6.6377, 0.1040); a₃ = (0.6879, 2.7514, 7.0424). The density is that of r²SCAN+rVV10 in VASP at 600 eV, on a 4×4×4 mesh of k-points, and is tabulated on a grid of 108×120×128 points. No Hubbard U is added. The spins are in the lowest collinear order that was found for a cell of 20 atoms, with opposed sublattices.

```
       N       E                     dE             d eps       ncg     rms          rms(c)
DAV:   1     0.462054022784E+04    0.46205E+04   -0.10409E+05 21769   0.291E+03
DAV:   2     0.822383604358E+03   -0.37982E+04   -0.35862E+04 22069   0.122E+03
DAV:   3    -0.315147574844E+03   -0.11375E+04   -0.10803E+04 22344   0.628E+02
DAV:   4    -0.528451356232E+03   -0.21330E+03   -0.20585E+03 29504   0.331E+02
DAV:   5    -0.545436012320E+03   -0.16985E+02   -0.16027E+02 30432   0.872E+01
DAV:   6    -0.547004335885E+03   -0.15683E+01   -0.14850E+01 33080   0.211E+01    0.100E+02
DAV:   7    -0.442788370097E+03    0.10422E+03   -0.62455E+01 27864   0.439E+01    0.762E+01
DAV:   8    -0.440464980869E+03    0.23234E+01   -0.35839E+01 31580   0.314E+01    0.554E+01
DAV:   9    -0.440636358409E+03   -0.17138E+00   -0.32252E+00 28944   0.125E+01    0.320E+01
DAV:  10    -0.440752491170E+03   -0.11613E+00   -0.94406E-01 30155   0.676E+00    0.828E+00
DAV:  11    -0.440657614007E+03    0.94877E-01   -0.31553E-01 30784   0.499E+00    0.360E+00
DAV:  12    -0.440647049727E+03    0.10564E-01   -0.89177E-02 32102   0.192E+00    0.217E+00
DAV:  13    -0.440645520484E+03    0.15292E-02   -0.13170E-02 31384   0.885E-01    0.134E+00
DAV:  14    -0.440645963524E+03   -0.44304E-03   -0.40135E-03 30440   0.379E-01    0.809E-01
DAV:  15    -0.440645479080E+03    0.48444E-03   -0.34689E-03 29784   0.436E-01    0.342E-01
DAV:  16    -0.440645366450E+03    0.11263E-03   -0.90920E-04 30096   0.231E-01    0.287E-01
DAV:  17    -0.440645118883E+03    0.24757E-03   -0.82997E-04 30264   0.168E-01    0.156E-01
DAV:  18    -0.440644934396E+03    0.18449E-03   -0.66073E-04 29464   0.191E-01    0.109E-01
DAV:  19    -0.440644892938E+03    0.41458E-04   -0.11648E-04 26600   0.539E-02    0.653E-02
DAV:  20    -0.440644798490E+03    0.94448E-04   -0.23325E-05 16424   0.279E-02    0.279E-02
DAV:  21    -0.440644911265E+03   -0.11278E-03   -0.98982E-06 13464   0.331E-02    0.887E-02
DAV:  22    -0.440644925602E+03   -0.14336E-04   -0.47537E-06 12912   0.199E-02    0.103E-01
DAV:  23    -0.440644947997E+03   -0.22396E-04   -0.25238E-06 12456   0.151E-02    0.124E-01
DAV:  24    -0.440644954825E+03   -0.68281E-05   -0.16696E-06 12152   0.116E-02    0.131E-01
DAV:  25    -0.440644896593E+03    0.58232E-04   -0.25288E-06 11864   0.159E-02    0.750E-02
DAV:  26    -0.440644886810E+03    0.97833E-05   -0.16897E-06 11504   0.139E-02    0.656E-02
DAV:  27    -0.440644866515E+03    0.20295E-04   -0.10597E-06 11256   0.889E-03    0.474E-02
DAV:  28    -0.440644864193E+03    0.23214E-05   -0.75316E-07 11232   0.919E-03
   1 F= -.44064486E+03 E0= -.44064486E+03  d E =-.318224E-09  mag=     1.0000
```

This is critic2's table, with the atoms in order of atomic number. Volumes are in bohr³, each of 0.14818 Å³. The last column has the valence electrons in each basin, and the columns cp, ncp and mult, which label the sites, aren't used. Nor are Pop and Lap, the sums of the whole density and its Laplacian, which the cusps spoil.

```
* Integrated atomic properties
# Integrable properties 1 to 4
# Id   cp   ncp   Name  Z   mult     Volume            Pop             Lap          electrons
  1    1    1      O    8   --   8.50582492E+01  9.13103874E+00  8.92800069E-03  7.13681646E+00
  2    2    2      O    8   --   8.56470112E+01  9.14259509E+00 -1.70835904E+00  7.13831030E+00
  3    3    3      O    8   --   8.06873773E+01  9.18313151E+00  4.77752711E+00  7.18846864E+00
  4    4    4      O    8   --   9.57546076E+01  9.11118187E+00 -5.93498498E-02  7.12484829E+00
  5    5    5      O    8   --   8.50465154E+01  9.08743902E+00  8.27703660E-02  7.07821136E+00
  6    6    6      O    8   --   9.55581232E+01  9.16810927E+00 -1.50496498E+00  7.17723855E+00
  7    7    7      O    8   --   7.82773256E+01  9.10069717E+00  1.22281072E+00  7.09959776E+00
  8    8    8      O    8   --   8.59605506E+01  9.07356872E+00  2.17125208E-02  7.08560315E+00
  9    9    9      O    8   --   9.93387671E+01  9.13337695E+00 -1.22273338E-01  7.13033223E+00
  10   10   10     O    8   --   7.84639205E+01  9.09211006E+00 -4.53949924E-01  7.08982777E+00
  11   11   11     O    8   --   7.79952379E+01  9.02674038E+00  1.41483967E+00  7.02146120E+00
  12   12   12     O    8   --   8.90977584E+01  8.95769094E+00 -1.20731848E-02  6.97348491E+00
  13   13   13     Ga   31  --   4.97375530E+01  2.83129602E+01 -9.72094416E-02  1.10719743E+01
  14   14   14     Ga   31  --   4.96220116E+01  2.86483351E+01  1.85311796E-01  1.11000655E+01
  15   15   15     Ir   77  --   8.79121503E+01  7.09355539E+01  1.03418850E-01  1.52776995E+01
  16   16   16     Ir   77  --   8.75806812E+01  7.22537887E+01  1.50049277E-01  1.52604201E+01
  17   17   17     Ir   77  --   8.53966845E+01  7.23044148E+01 -1.27734496E-01  1.53123343E+01
  18   18   18     Pb   82  --   1.51549218E+02  7.68065170E+01 -3.08189269E+00  1.45537153E+01
  19   19   19     Pb   82  --   1.63903534E+02  7.72997637E+01 -2.31254796E+00  1.45871658E+01
  20   20   20     Pb   82  --   1.64463125E+02  7.76352438E+01  1.51298660E+00  1.45924244E+01
------------------------------------------------------------------------------------------------
  Sum                            1.87705040E+03  6.13404257E+02 -2.13027374E-11  1.97000000E+02
```

critic2 took 3.9 s, reading the grids included, with 16 threads (AMD EPYC).

The basins hold 197.000 of the cell's 197 valence electrons, and fill 278.15 of its 278.15 Å³. An atom's charge is the valence count that the calculation gives it, less the electrons N in its basin. Its radius is that of a sphere of the basin's volume.

The moments are sums of VASP's spin density in soft-edged spheres round the atoms, as large as can be without overlapping (radii O 0.88 Å, Ir 0.88 Å). They miss the spin between the spheres, so they can lie below VASP's projected moments.

| Site | Atoms | Fractional position | Valence | N | Charge (e) | Volume (Å³) | Radius (Å) | Moment in a sphere (μB) |
| --- | --- | --- | --- | --- | --- | --- | --- | --- |
| Ga1 | 1 | 0.339 0.654 0.827 | 13 | 11.072 | +1.928 | 7.37 | 1.21 | 0.00 |
| Ga2 | 1 | 0.159 0.359 0.183 | 13 | 11.100 | +1.900 | 7.35 | 1.21 | 0.00 |
| Ir1 | 1 | 0.680 0.330 0.176 | 17 | 15.278 | +1.722 | 13.03 | 1.46 | +0.39 |
| Ir2 | 1 | 0.495 0.995 0.498 | 17 | 15.260 | +1.740 | 12.98 | 1.46 | -0.34 |
| Ir3 | 1 | 0.850 0.654 0.831 | 17 | 15.312 | +1.688 | 12.65 | 1.45 | +0.40 |
| Pb1 | 1 | 0.392 0.048 0.958 | 16 | 14.554 | +1.446 | 22.46 | 1.75 | 0.00 |
| Pb2 | 1 | 0.857 0.254 0.655 | 16 | 14.587 | +1.413 | 24.29 | 1.80 | 0.00 |
| Pb3 | 1 | 0.136 0.747 0.351 | 16 | 14.592 | +1.408 | 24.37 | 1.80 | 0.00 |
| O1 | 1 | 0.243 0.982 0.691 | 6 | 7.137 | -1.137 | 12.60 | 1.44 | -0.06 |
| O2 | 1 | 0.295 0.022 0.299 | 6 | 7.138 | -1.138 | 12.69 | 1.45 | -0.05 |
| O3 | 1 | 0.466 0.334 0.994 | 6 | 7.189 | -1.189 | 11.96 | 1.42 | +0.03 |
| O4 | 1 | 0.137 0.612 0.675 | 6 | 7.125 | -1.125 | 14.19 | 1.50 | +0.10 |
| O5 | 1 | 0.392 0.331 0.352 | 6 | 7.078 | -1.078 | 12.60 | 1.44 | 0.00 |
| O6 | 1 | 0.072 0.666 0.004 | 6 | 7.177 | -1.177 | 14.16 | 1.50 | 0.00 |
| O7 | 1 | 0.973 0.329 0.000 | 6 | 7.100 | -1.100 | 11.60 | 1.40 | +0.02 |
| O8 | 1 | 0.612 0.661 0.652 | 6 | 7.086 | -1.086 | 12.74 | 1.45 | +0.01 |
| O9 | 1 | 0.876 0.377 0.334 | 6 | 7.130 | -1.130 | 14.72 | 1.52 | +0.08 |
| O10 | 1 | 0.573 0.654 0.007 | 6 | 7.090 | -1.090 | 11.63 | 1.41 | +0.05 |
| O11 | 1 | 0.696 0.973 0.698 | 6 | 7.021 | -1.021 | 11.56 | 1.40 | +0.06 |
| O12 | 1 | 0.756 0.016 0.317 | 6 | 6.973 | -0.973 | 13.20 | 1.47 | +0.05 |

For an error bar the charges were found again in r²SCAN with lighter settings: 500 eV, a 2×2×2 mesh, a grid of 90×100×108 points and no rVV10.

```
* Integrated atomic properties
# Integrable properties 1 to 4
# Id   cp   ncp   Name  Z   mult     Volume            Pop             Lap          electrons
  1    1    1      O    8   --   8.50472662E+01  9.14401020E+00  2.53852315E-01  7.14039234E+00
  2    2    2      O    8   --   8.57169175E+01  9.12080105E+00 -3.01858906E-01  7.14230104E+00
  3    3    3      O    8   --   8.07055789E+01  9.16864674E+00  6.94829615E+00  7.19027154E+00
  4    4    4      O    8   --   9.59376777E+01  9.12238906E+00  1.12326634E+00  7.12612715E+00
  5    5    5      O    8   --   8.49211385E+01  9.09946760E+00 -2.36985379E-01  7.08008524E+00
  6    6    6      O    8   --   9.55331565E+01  9.13759563E+00  3.33349549E+00  7.17717579E+00
  7    7    7      O    8   --   7.82925213E+01  9.10482465E+00  2.74405196E-01  7.10192919E+00
  8    8    8      O    8   --   8.57556272E+01  9.07909763E+00  9.65645981E-02  7.08780059E+00
  9    9    9      O    8   --   9.95956584E+01  9.15407169E+00 -1.34962835E-01  7.13221058E+00
  10   10   10     O    8   --   7.83557661E+01  9.06920137E+00 -3.71498426E-01  7.09201185E+00
  11   11   11     O    8   --   7.80289609E+01  8.99200968E+00  7.09605675E-01  7.02414975E+00
  12   12   12     O    8   --   8.90451641E+01  8.98803196E+00  7.95672828E-02  6.97524022E+00
  13   13   13     Ga   31  --   4.98665350E+01  2.77008139E+01  1.94955136E-01  1.10748456E+01
  14   14   14     Ga   31  --   4.97387646E+01  2.88018450E+01  4.58688169E-01  1.11027096E+01
  15   15   15     Ir   77  --   8.78122151E+01  8.43831847E+01  7.06080623E-01  1.52733568E+01
  16   16   16     Ir   77  --   8.74789660E+01  7.09744363E+01 -2.26883070E-01  1.52526364E+01
  17   17   17     Ir   77  --   8.52757802E+01  7.07881194E+01 -2.01005193E-03  1.53058290E+01
  18   18   18     Pb   82  --   1.51607031E+02  7.56101238E+01 -6.71815070E+00  1.45510236E+01
  19   19   19     Pb   82  --   1.63837107E+02  7.73341403E+01 -1.93633833E+00  1.45821633E+01
  20   20   20     Pb   82  --   1.64498570E+02  8.18571244E+01 -4.25008928E+00  1.45877409E+01
------------------------------------------------------------------------------------------------
  Sum                            1.87705040E+03  6.26629935E+02 -1.24842359E-11  1.97000001E+02
```

critic2 took 2.8 s, reading the grids included, with 16 threads (Intel(R) Xeon(R) Processor).

Then they were found with those settings in the hybrid HSE06.

```
       N       E                     dE             d eps       ncg     rms          rms(c)
DAV:   1    -0.155465195822E+03   -0.15547E+03   -0.95949E+00  5620   0.383E+01    0.124E+01
DAV:   2    -0.155471011594E+03   -0.58158E-02   -0.75561E-01  5872   0.836E+00    0.102E+01
DAV:   3    -0.155400568819E+03    0.70443E-01   -0.16135E-01  5586   0.508E+00    0.825E+00
DAV:   4    -0.155377297865E+03    0.23271E-01   -0.60610E-02  5468   0.282E+00    0.652E+00
DAV:   5    -0.155369273812E+03    0.80241E-02   -0.15895E-02  3932   0.153E+00    0.496E+00
DAV:   6    -0.155366035639E+03    0.32382E-02   -0.60211E-03  3366   0.889E-01    0.378E+00
DAV:   7    -0.155364655870E+03    0.13798E-02   -0.20579E-03  2466   0.556E-01    0.285E+00
DAV:   8    -0.155364072176E+03    0.58369E-03   -0.11935E-03  2316   0.394E-01    0.215E+00
DAV:   9    -0.155363836695E+03    0.23548E-03   -0.80928E-04  2034   0.304E-01    0.162E+00
DAV:  10    -0.155363739293E+03    0.97402E-04   -0.54477E-04  1930   0.245E-01    0.122E+00
DAV:  11    -0.155363716261E+03    0.23032E-04   -0.48021E-04  1908   0.207E-01    0.920E-01
DAV:  12    -0.155363722572E+03   -0.63110E-05   -0.36631E-04  1888   0.197E-01    0.695E-01
DAV:  13    -0.155363738164E+03   -0.15593E-04   -0.30395E-04  1868   0.182E-01    0.525E-01
DAV:  14    -0.155363758638E+03   -0.20473E-04   -0.24881E-04  1844   0.154E-01
   1 F= -.15536376E+03 E0= -.15536376E+03  d E =-.353364E-12  mag=     1.0000
```

```
* Integrated atomic properties
# Integrable properties 1 to 4
# Id   cp   ncp   Name  Z   mult     Volume            Pop             Lap          electrons
  1    1    1      O    8   --   8.61247103E+01  9.17754703E+00  2.70076372E-01  7.17316666E+00
  2    2    2      O    8   --   8.67734899E+01  9.15267388E+00 -1.79839391E+00  7.17379983E+00
  3    3    3      O    8   --   8.15190843E+01  9.19630770E+00  7.39776173E+00  7.21756626E+00
  4    4    4      O    8   --   9.69933442E+01  9.14779066E+00  1.01965600E+00  7.15113872E+00
  5    5    5      O    8   --   8.56901156E+01  9.12430530E+00 -3.81127236E-02  7.10459641E+00
  6    6    6      O    8   --   9.63153736E+01  9.16026663E+00  4.68739882E+00  7.19956503E+00
  7    7    7      O    8   --   7.90227046E+01  9.13152448E+00 -3.48004347E-01  7.12829863E+00
  8    8    8      O    8   --   8.65415813E+01  9.10512350E+00  7.67948299E-02  7.11333149E+00
  9    9    9      O    8   --   1.00623890E+02  9.17869570E+00  1.85489076E-02  7.15658644E+00
  10   10   10     O    8   --   7.90288088E+01  9.09814533E+00 -3.17963121E-01  7.12080383E+00
  11   11   11     O    8   --   7.90663217E+01  9.02858968E+00 -1.59061849E-01  7.06010598E+00
  12   12   12     O    8   --   9.02452883E+01  9.02430304E+00 -4.22224109E-02  7.01103185E+00
  13   13   13     Ga   31  --   4.92210469E+01  2.76739982E+01  1.88478781E-01  1.10484480E+01
  14   14   14     Ga   31  --   4.90871066E+01  2.87725140E+01  4.01722597E-01  1.10738341E+01
  15   15   15     Ir   77  --   8.70374296E+01  8.43307414E+01  5.99653100E-01  1.52207648E+01
  16   16   16     Ir   77  --   8.67452294E+01  7.09283750E+01 -2.87317981E-01  1.52063362E+01
  17   17   17     Ir   77  --   8.46240003E+01  7.07350027E+01 -2.51575965E-02  1.52530906E+01
  18   18   18     Pb   82  --   1.49107818E+02  7.55671783E+01 -7.10382029E+00  1.45087998E+01
  19   19   19     Pb   82  --   1.61331602E+02  7.72867839E+01 -4.65927222E-01  1.45359809E+01
  20   20   20     Pb   82  --   1.61951457E+02  8.18107717E+01 -4.07410969E+00  1.45427550E+01
------------------------------------------------------------------------------------------------
  Sum                            1.87705040E+03  6.26630638E+02 -1.74411596E-11  1.97000001E+02
```

The error bar is the root of the sum of the squares of the two changes in each element's mean. It covers the settings and the choice between these two functionals, and not the choice of how to divide space.

| Element | First run (e) | Lighter settings (e) | HSE06 (e) | ± |
| --- | --- | --- | --- | --- |
| Ga | +1.914 | +1.911 | +1.939 | 0.028 |
| Ir | +1.717 | +1.723 | +1.773 | 0.051 |
| Pb | +1.422 | +1.426 | +1.471 | 0.045 |
| O | -1.104 | -1.106 | -1.134 | 0.028 |

Hirshfeld's rule divides space otherwise. It shares the density at each point among the atoms in proportion to their free, neutral densities, and usually gives smaller charges. Here it was applied to the smooth valence density of the first run.

```
* Integrated atomic properties
# Integrable properties 1 to 4
# Id   cp   ncp   Name  Z   mult     Volume            Pop             Lap          electrons
  1    1    1      O    8   --   5.44317265E+01  8.30457706E+00 -2.23132780E+00  6.30395411E+00
  2    2    2      O    8   --   5.44125590E+01  8.31589618E+00 -2.23581843E+00  6.30516657E+00
  3    3    3      O    8   --   5.17279314E+01  8.30688810E+00 -2.31158786E+00  6.30563780E+00
  4    4    4      O    8   --   5.87139113E+01  8.29586172E+00 -2.14621877E+00  6.30242544E+00
  5    5    5      O    8   --   5.49191979E+01  8.28009459E+00 -2.12774948E+00  6.26451635E+00
  6    6    6      O    8   --   5.89088301E+01  8.31583420E+00 -2.14008999E+00  6.31884352E+00
  7    7    7      O    8   --   5.19088012E+01  8.27161976E+00 -2.22466555E+00  6.26443110E+00
  8    8    8      O    8   --   5.52793883E+01  8.26928580E+00 -2.14075927E+00  6.27541021E+00
  9    9    9      O    8   --   6.02770018E+01  8.31914929E+00 -2.12525793E+00  6.30887619E+00
  10   10   10     O    8   --   5.15891369E+01  8.26481827E+00 -2.24645305E+00  6.25579807E+00
  11   11   11     O    8   --   5.18600855E+01  8.24934794E+00 -2.16347140E+00  6.23672521E+00
  12   12   12     O    8   --   5.71534147E+01  8.22386558E+00 -2.03437073E+00  6.23187170E+00
  13   13   13     Ga   31  --   1.01727909E+02  2.98534888E+01  3.85029955E+00  1.26203585E+01
  14   14   14     Ga   31  --   9.87045752E+01  3.01682861E+01  3.75353576E+00  1.26272168E+01
  15   15   15     Ir   77  --   1.28166756E+02  7.23113251E+01  3.43669698E+00  1.66698746E+01
  16   16   16     Ir   77  --   1.28954595E+02  7.36586009E+01  3.48693985E+00  1.66819781E+01
  17   17   17     Ir   77  --   1.21987588E+02  7.36648279E+01  3.34675998E+00  1.66888830E+01
  18   18   18     Pb   82  --   2.00757034E+02  7.76867518E+01  2.78697902E+00  1.54393747E+01
  19   19   19     Pb   82  --   2.15614067E+02  7.81573966E+01  2.73500305E+00  1.54496977E+01
  20   20   20     Pb   82  --   2.19955893E+02  7.84863413E+01  2.73155606E+00  1.54489603E+01
------------------------------------------------------------------------------------------------
  Sum                            1.87705040E+03  6.13404257E+02  2.56590305E-11  1.97000000E+02
```

critic2 took 10.3 s, reading the grids included, with 16 threads (AMD EPYC).

| Element | Valence | Mean N | Hirshfeld charge (e) | Bader charge (e) |
| --- | --- | --- | --- | --- |
| Ga | 13 | 12.624 | +0.376 | +1.914 |
| Ir | 17 | 16.680 | +0.320 | +1.717 |
| Pb | 16 | 15.446 | +0.554 | +1.422 |
| O | 6 | 6.281 | -0.281 | -1.104 |

The nominal charges are oxidation states that were assumed with the composition, and not calculated, so they need not be this structure's. Against them the mean Bader charges are Ga +1.91 for +3 (64%), Ir +1.72 for +4 (43%), Pb +1.42 for +2 (71%) and O -1.10 for -2 (55%).

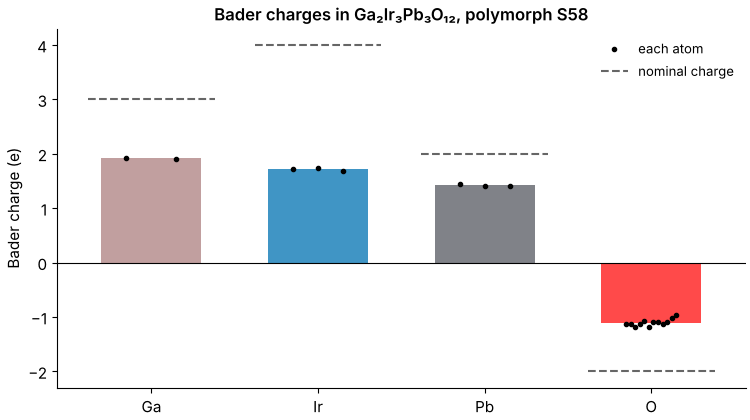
The Bader charge of each atom (dots) and each element's mean (bars), with the assumed nominal charges (dashed).

Neighbours are pairs with no third atom in the sphere that they span, and within 1.2 times either atom's nearest distance, with each distance scaled by the two covalent radii. A contact with under a fifth of the density of the densest one between the same elements is left out, as is one whose line dips twice. Along each pair's straight line the density of all electrons was interpolated, and its least value found. That lies close to the bond critical point of an unbent bond. It is low where closed shells touch, and higher where electrons are shared. Its place divides the distance into two radii.

| Pair | Distance (Å) | In the cell | Least density (e/Å³) | First radius (Å) | Second radius (Å) |
| --- | --- | --- | --- | --- | --- |
| Ir1–O12 | 1.942 | 1 | 1.002 | 1.01 | 0.93 |
| Ir3–O11 | 1.964 | 1 | 0.945 | 1.02 | 0.94 |
| Ir2–O12 | 1.970 | 1 | 0.933 | 1.02 | 0.95 |
| Ir3–O4 | 1.971 | 1 | 0.931 | 1.02 | 0.95 |
| Ir2–O2 | 1.977 | 1 | 0.916 | 1.03 | 0.95 |
| Ir2–O1 | 1.981 | 1 | 0.911 | 1.03 | 0.95 |
| Ir1–O9 | 1.988 | 1 | 0.890 | 1.03 | 0.95 |
| Ir2–O11 | 1.993 | 1 | 0.879 | 1.04 | 0.96 |
| Ir1–O3 | 2.004 | 1 | 0.862 | 1.04 | 0.96 |
| Ir3–O10 | 2.015 | 1 | 0.848 | 1.05 | 0.97 |
| Ir1–O10 | 2.029 | 1 | 0.799 | 1.06 | 0.97 |
| Ir3–O7 | 2.033 | 1 | 0.813 | 1.06 | 0.98 |
| Ir3–O6 | 2.050 | 1 | 0.775 | 1.07 | 0.98 |
| Ir2–O8 | 2.058 | 1 | 0.763 | 1.07 | 0.99 |
| Ir1–O5 | 2.060 | 1 | 0.753 | 1.07 | 0.99 |
| Ir2–O5 | 2.064 | 1 | 0.746 | 1.07 | 0.99 |
| Ir1–O7 | 2.082 | 1 | 0.702 | 1.08 | 1.00 |
| Ir3–O8 | 2.089 | 1 | 0.709 | 1.09 | 1.00 |
| Ga2–O9 | 1.931 | 1 | 0.686 | 0.93 | 1.00 |
| Ga2–O5 | 1.947 | 1 | 0.678 | 0.93 | 1.01 |
| Ga1–O4 | 1.954 | 1 | 0.648 | 0.94 | 1.02 |
| Ga2–O6 | 1.967 | 1 | 0.646 | 0.94 | 1.02 |
| Ga1–O6 | 1.970 | 1 | 0.639 | 0.95 | 1.02 |
| Ga1–O8 | 1.991 | 1 | 0.612 | 0.96 | 1.04 |
| Ga1–O3 | 2.004 | 1 | 0.572 | 0.96 | 1.04 |
| Ga1–O1 | 2.011 | 1 | 0.570 | 0.97 | 1.05 |
| Ga2–O7 | 2.013 | 1 | 0.580 | 0.97 | 1.05 |
| Ga2–O2 | 2.045 | 1 | 0.530 | 0.98 | 1.06 |
| Ga1–O10 | 2.100 | 1 | 0.470 | 1.01 | 1.09 |
| Ga2–O3 | 2.200 | 1 | 0.383 | 1.03 | 1.17 |
| Pb2–O9 | 2.250 | 1 | 0.515 | 1.19 | 1.06 |
| Pb3–O4 | 2.269 | 1 | 0.493 | 1.20 | 1.07 |
| Pb1–O3 | 2.338 | 1 | 0.421 | 1.24 | 1.10 |
| Pb3–O12 | 2.346 | 1 | 0.413 | 1.24 | 1.10 |
| Pb3–O2 | 2.356 | 1 | 0.409 | 1.25 | 1.11 |
| Pb2–O1 | 2.376 | 1 | 0.390 | 1.26 | 1.12 |
| Pb2–O11 | 2.416 | 1 | 0.355 | 1.28 | 1.14 |
| Pb1–O10 | 2.462 | 1 | 0.319 | 1.30 | 1.16 |
| Pb1–O2 | 2.526 | 1 | 0.288 | 1.34 | 1.19 |
| Pb1–O1 | 2.586 | 1 | 0.262 | 1.37 | 1.22 |
| Pb1–O11 | 2.596 | 1 | 0.251 | 1.38 | 1.22 |
| Pb1–O7 | 2.650 | 1 | 0.219 | 1.40 | 1.25 |
| Pb2–O8 | 2.683 | 1 | 0.205 | 1.45 | 1.23 |
| Ga2–Pb1 | 3.101 | 1 | 0.125 | 1.46 | 1.64 |

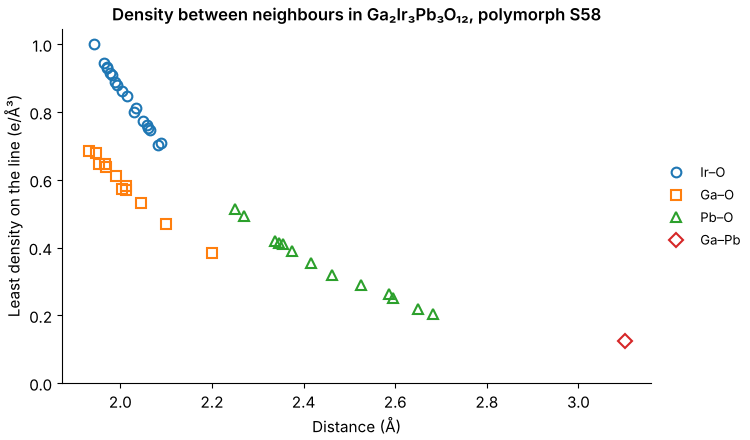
The least electron density on the straight line between each pair of neighbours, against their distance.

This is the density in e/Å³ along the densest contact of each pair of elements, against the share of the way from the first atom to the second.

| Share | Ir–O, 1.94 Å | Ga–O, 1.93 Å | Pb–O, 2.25 Å | Ga–Pb, 3.10 Å |
| --- | --- | --- | --- | --- |
| 0.15 | 98.3 | 48.4 | 45.9 | 10.2 |
| 0.20 | 27.5 | 21.6 | 18.9 | 2.49 |
| 0.25 | 12.1 | 8.67 | 9.49 | 0.796 |
| 0.30 | 6.31 | 3.56 | 4.55 | 0.356 |
| 0.35 | 3.38 | 1.65 | 2.22 | 0.209 |
| 0.40 | 1.92 | 0.947 | 1.17 | 0.151 |
| 0.45 | 1.26 | 0.711 | 0.713 | 0.128 |
| 0.50 | 1.02 | 0.697 | 0.539 | 0.13 |
| 0.55 | 1.03 | 0.819 | 0.525 | 0.164 |
| 0.60 | 1.23 | 1.09 | 0.639 | 0.257 |
| 0.65 | 1.64 | 1.55 | 0.918 | 0.476 |
| 0.70 | 2.3 | 2.27 | 1.44 | 1.01 |
| 0.75 | 3.31 | 3.36 | 2.34 | 2.44 |
| 0.80 | 4.72 | 4.87 | 3.78 | 6.53 |
| 0.85 | 6.5 | 6.76 | 5.77 | 17.1 |

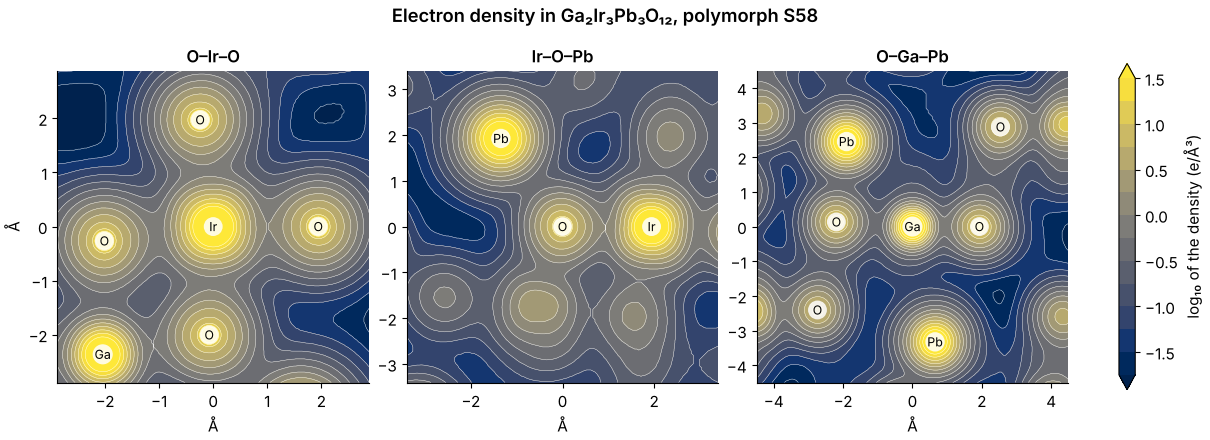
The density of all electrons in planes through O–Ir–O, Ir–O–Pb and O–Ga–Pb, with contours a quarter of a decade apart. Atoms within 0.35 Å of a plane are labelled.

The electron localisation function, ELF, is near 1 where electrons pair, 0.5 in a uniform gas, and near 0 between closed shells. It was found from the smooth valence orbitals, as the mean of the two spins', on a grid of 36×42×48 points, so it is only qualitative near a nucleus, and means nothing inside the cores. These are its values along the same lines.

| Share | Ir–O | Ga–O | Pb–O | Ga–Pb |
| --- | --- | --- | --- | --- |
| 0.25 | 0.72 | 0.05 | 0.14 | 0.16 |
| 0.30 | 0.59 | 0.12 | 0.17 | 0.12 |
| 0.35 | 0.41 | 0.17 | 0.26 | 0.11 |
| 0.40 | 0.25 | 0.16 | 0.33 | 0.09 |
| 0.45 | 0.18 | 0.17 | 0.29 | 0.07 |
| 0.50 | 0.21 | 0.30 | 0.22 | 0.07 |
| 0.55 | 0.39 | 0.55 | 0.26 | 0.10 |
| 0.60 | 0.63 | 0.75 | 0.47 | 0.20 |
| 0.65 | 0.79 | 0.83 | 0.70 | 0.35 |
| 0.70 | 0.84 | 0.85 | 0.83 | 0.40 |
| 0.75 | 0.81 | 0.83 | 0.85 | 0.28 |

| Pair | Mean ELF where the density is least |
| --- | --- |
| Ir–O | 0.25 |
| Ga–O | 0.21 |
| Pb–O | 0.16 |
| Ga–Pb | 0.06 |

Its maxima above 0.6 that lie over 0.45 Å from every nucleus mark bonding pairs, lone pairs, or the closed outer shell of an anion or a cation. One this close to a heavy atom can lie inside its core. In a void with almost no density the function is unreliable. Those over 0.5 Å beyond the nearest atom's covalent radius aren't listed. This is the highest beside each site.

| Nearest site | ELF | Fractional position | Distance (Å) | Next nearest | Its distance (Å) |
| --- | --- | --- | --- | --- | --- |
| O5 | 0.89 | 0.389 0.381 0.396 | 0.56 | Ir1 | 2.30 |
| O6 | 0.89 | 0.028 0.738 0.042 | 0.63 | Ga2 | 2.31 |
| O8 | 0.89 | 0.667 0.595 0.604 | 0.66 | Pb2 | 2.14 |
| O7 | 0.88 | 0.000 0.262 0.958 | 0.63 | Pb1 | 2.30 |
| O10 | 0.87 | 0.583 0.690 0.062 | 0.59 | Pb1 | 2.19 |
| O9 | 0.87 | 0.833 0.476 0.312 | 0.61 | Ga2 | 2.11 |
| O4 | 0.87 | 0.167 0.524 0.667 | 0.60 | Ir3 | 2.24 |
| O12 | 0.87 | 0.833 0.952 0.292 | 0.59 | Pb3 | 1.85 |
| O11 | 0.87 | 0.750 0.024 0.688 | 0.55 | Pb2 | 1.88 |
| O3 | 0.86 | 0.389 0.310 0.042 | 0.59 | Ga2 | 1.66 |
| O1 | 0.86 | 0.139 0.024 0.667 | 0.61 | Pb2 | 1.85 |
| O2 | 0.86 | 0.222 0.976 0.333 | 0.62 | Pb3 | 1.83 |

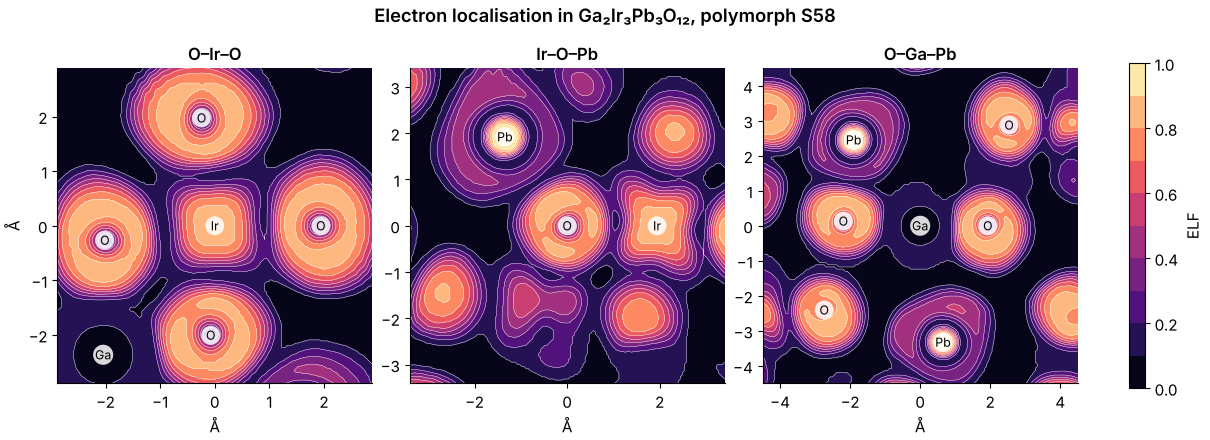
The electron localisation function of the valence electrons in planes through O–Ir–O, Ir–O–Pb and O–Ga–Pb. Atoms within 0.35 Å of a plane are labelled, and values inside their cores mean nothing. Any specks or ragged edges where the density is low are numerical noise.

VASP averages an electron's electrostatic energy in the smooth density over a small sphere round each nucleus. Between atoms of one element, a lower energy tends to bind the core electrons more tightly. It isn't a core level, which also feels exchange and correlation, and the true shape of the atom's own shells inside its sphere. So calculated core levels can split by more or less. These are VASP's values in eV, with the atoms in order of atomic number.

```
 average (electrostatic) potential at core
       1-119.3305       2-119.2944       3-119.2570       4-119.3873       5-119.5656
       6-118.9565       7-119.6586       8-119.3482       9-119.2346      10-119.7390
      11-120.1459      12-119.9772      13-115.3049      14-115.3831      15 -98.1106
      16 -98.1149      17 -98.0895      18 -56.4633      19 -56.1977      20 -56.1791
```

| Site | Energy at the core (eV) | Below the element's mean (eV) | Madelung potential of the Bader charges (V) | Of the nominal charges (V) |
| --- | --- | --- | --- | --- |
| Ga1 | -115.305 | -0.04 | -21.71 | -34.61 |
| Ga2 | -115.383 | +0.04 | -21.13 | -33.95 |
| Ir1 | -98.111 | +0.01 | -20.17 | -41.60 |
| Ir2 | -98.115 | +0.01 | -20.75 | -43.04 |
| Ir3 | -98.090 | -0.02 | -19.53 | -40.89 |
| Pb1 | -56.463 | +0.18 | -12.81 | -19.86 |
| Pb2 | -56.198 | -0.08 | -13.17 | -20.58 |
| Pb3 | -56.179 | -0.10 | -13.18 | -21.05 |
| O1 | -119.331 | -0.16 | +12.98 | +22.65 |
| O2 | -119.294 | -0.20 | +12.78 | +22.45 |
| O3 | -119.257 | -0.23 | +14.51 | +25.02 |
| O4 | -119.387 | -0.10 | +12.74 | +22.86 |
| O5 | -119.566 | +0.07 | +12.92 | +25.50 |
| O6 | -118.957 | -0.53 | +14.30 | +24.80 |
| O7 | -119.659 | +0.17 | +13.42 | +26.41 |
| O8 | -119.348 | -0.14 | +12.72 | +25.33 |
| O9 | -119.235 | -0.26 | +12.57 | +22.80 |
| O10 | -119.739 | +0.25 | +13.20 | +26.58 |
| O11 | -120.146 | +0.65 | +11.64 | +24.69 |
| O12 | -119.977 | +0.49 | +10.59 | +23.87 |

The Madelung potentials are Ewald sums over point charges at the other nuclei. A higher one binds electrons more tightly, but it leaves out the atom's own charge and the shapes of its neighbours, so it need not follow small shifts. Their energy, E = ½ Σ qV, is -10.31 eV per atom with the Bader charges and -35.42 with the nominal ones.

## Thermal expansion and heat capacity of polymorph S58

The phonons here are calculated in the learned interatomic potential that was used for the structure search.

A harmonic crystal doesn't expand. A real one does because its frequencies change with strain, so that straining it can lower the phonons' free energy at the cost of some elastic energy. Two routes are taken. The first expands to first order about the static structure, which gives every direction. The second finds the least of the free energy over several volumes, which also gives the bulk modulus against temperature, but it keeps the static shape of the cell at each volume. Neither includes the change of frequency that the phonons' own amplitudes bring.

### Polymorph S58

The structure (P1, 20 atoms) was taken from DFT and relaxed again in the learned potential, since phonons need a structure at rest in the forces that are used. Its volume went from 13.908 to 13.854 Å³ per atom, a change of −0.4%, and the furthest that an atom moved within the cell was 0.054 Å. The conventional cell is then a = 6.063, b = 7.059 and c = 7.598 Å, with α = 66.6°, β = 82.5° and γ = 68.2°.

The force constants come from moving each of the 20 atoms of the primitive cell by ±0.02 Å along three axes, in a supercell of 2760 atoms whose shortest repeat is 36.0 Å. On a mesh of 10×10×8 wave vectors, which avoids Γ, the frequencies reach 19.60 THz and average 9.98 THz. The lowest is 0.22 THz, so none is imaginary.

The mesh's modes are spread as follows, per atom of the crystal. Each mode is divided among the elements by their shares of its kinetic energy.

| Frequency (THz) | All | O | Ga | Ir | Pb |
| --- | --- | --- | --- | --- | --- |
| 0.00 to 0.65 | 0.0058 | 0.0007 | 0.0005 | 0.0021 | 0.0024 |
| 0.65 to 1.31 | 0.0604 | 0.0059 | 0.0036 | 0.0173 | 0.0336 |
| 1.31 to 1.96 | 0.1719 | 0.0099 | 0.0075 | 0.0259 | 0.1286 |
| 1.96 to 2.61 | 0.1900 | 0.0093 | 0.0076 | 0.0269 | 0.1462 |
| 2.61 to 3.27 | 0.1369 | 0.0144 | 0.0082 | 0.0410 | 0.0733 |
| 3.27 to 3.92 | 0.1305 | 0.0210 | 0.0106 | 0.0635 | 0.0354 |
| 3.92 to 4.57 | 0.0996 | 0.0169 | 0.0168 | 0.0571 | 0.0088 |
| 4.57 to 5.23 | 0.1000 | 0.0206 | 0.0403 | 0.0321 | 0.0070 |
| 5.23 to 5.88 | 0.0823 | 0.0163 | 0.0335 | 0.0284 | 0.0041 |
| 5.88 to 6.53 | 0.0918 | 0.0327 | 0.0220 | 0.0348 | 0.0023 |
| 6.53 to 7.19 | 0.0806 | 0.0312 | 0.0290 | 0.0190 | 0.0015 |
| 7.19 to 7.84 | 0.0996 | 0.0355 | 0.0441 | 0.0182 | 0.0018 |
| 7.84 to 8.50 | 0.0546 | 0.0325 | 0.0156 | 0.0053 | 0.0013 |
| 8.50 to 9.15 | 0.1014 | 0.0679 | 0.0213 | 0.0111 | 0.0011 |
| 9.15 to 9.80 | 0.0649 | 0.0494 | 0.0091 | 0.0061 | 0.0004 |
| 9.80 to 10.46 | 0.0606 | 0.0553 | 0.0022 | 0.0029 | 0.0003 |
| 10.46 to 11.11 | 0.0995 | 0.0926 | 0.0028 | 0.0037 | 0.0003 |
| 11.11 to 11.76 | 0.0649 | 0.0607 | 0.0020 | 0.0020 | 0.0002 |
| 11.76 to 12.42 | 0.0532 | 0.0483 | 0.0036 | 0.0012 | 0.0001 |
| 12.42 to 13.07 | 0.0165 | 0.0150 | 0.0011 | 0.0004 | 0.0000 |
| 13.07 to 13.72 | 0.0651 | 0.0587 | 0.0033 | 0.0030 | 0.0001 |
| 13.72 to 14.38 | 0.1364 | 0.1227 | 0.0034 | 0.0103 | 0.0001 |
| 14.38 to 15.03 | 0.1595 | 0.1468 | 0.0035 | 0.0091 | 0.0001 |
| 15.03 to 15.68 | 0.1731 | 0.1614 | 0.0030 | 0.0085 | 0.0001 |
| 15.68 to 16.34 | 0.1522 | 0.1449 | 0.0019 | 0.0053 | 0.0001 |
| 16.34 to 16.99 | 0.1761 | 0.1706 | 0.0011 | 0.0043 | 0.0001 |
| 16.99 to 17.64 | 0.1546 | 0.1494 | 0.0008 | 0.0043 | 0.0001 |
| 17.64 to 18.30 | 0.1191 | 0.1147 | 0.0008 | 0.0035 | 0.0002 |
| 18.30 to 18.95 | 0.0784 | 0.0754 | 0.0008 | 0.0019 | 0.0002 |
| 18.95 to 19.60 | 0.0205 | 0.0195 | 0.0002 | 0.0008 | 0.0001 |

#### Heat capacity and entropy

With x = hν/kT, a mode adds k·x²eˣ/(eˣ − 1)² to the heat capacity, k[x/(eˣ − 1) − ln(1 − e⁻ˣ)] to the entropy, and hν/2 + kT ln(1 − e⁻ˣ) to the free energy. These are averaged over the mesh, and given per atom. The mean square frequency is 133.05 THz², which corresponds to a Debye temperature of (h/k)·√(5⟨ν²⟩/3) = 715 K.

| T (K) | Free energy (meV) | Energy (meV) | Entropy (k) | Cv (k) | Cv (J/(g K)) |
| --- | --- | --- | --- | --- | --- |
| 0 | 61.94 | 61.94 | 0.0000 | 0.0000 | 0.0000 |
| 30 | 61.85 | 62.17 | 0.1253 | 0.2720 | 0.0296 |
| 40 | 61.70 | 62.47 | 0.2230 | 0.4125 | 0.0448 |
| 50 | 61.46 | 62.88 | 0.3290 | 0.5399 | 0.0587 |
| 75 | 60.46 | 64.35 | 0.6016 | 0.8148 | 0.0886 |
| 100 | 58.87 | 66.37 | 0.8698 | 1.0586 | 0.1151 |
| 125 | 56.71 | 68.90 | 1.1310 | 1.2899 | 0.1402 |
| 150 | 54.00 | 71.91 | 1.3857 | 1.5072 | 0.1639 |
| 200 | 46.97 | 79.24 | 1.8723 | 1.8772 | 0.2041 |
| 250 | 37.92 | 87.95 | 2.3223 | 2.1520 | 0.2339 |
| 300 | 27.02 | 97.67 | 2.7331 | 2.3485 | 0.2553 |
| 350 | 14.42 | 108.11 | 3.1062 | 2.4890 | 0.2706 |
| 400 | 0.30 | 119.06 | 3.4456 | 2.5910 | 0.2817 |
| 450 | −15.23 | 130.40 | 3.7553 | 2.6665 | 0.2899 |
| 500 | −32.03 | 142.02 | 4.0394 | 2.7236 | 0.2961 |
| 600 | −69.06 | 165.85 | 4.5435 | 2.8021 | 0.3046 |
| 700 | −110.14 | 190.23 | 4.9794 | 2.8518 | 0.3100 |
| 800 | −154.73 | 214.96 | 5.3625 | 2.8851 | 0.3136 |
| 900 | −202.44 | 239.92 | 5.7038 | 2.9085 | 0.3162 |
| 1000 | −252.93 | 265.06 | 6.0111 | 2.9254 | 0.3180 |

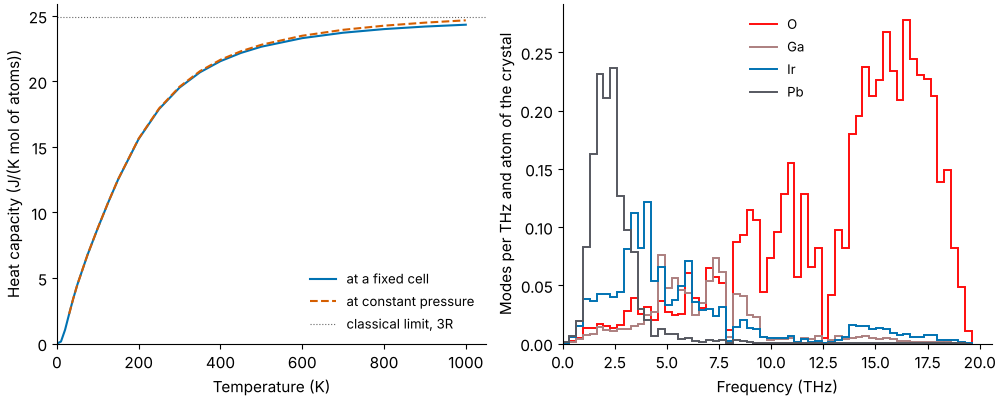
The lattice's heat capacity in S58 (left), and the density of the phonons from which it comes, divided among the elements by their shares of each mode's kinetic energy (right).

#### Stiffness

The cell was strained by ±0.6% in each of the six Voigt directions, with shears as engineering strains, and its atoms were relaxed each time. x, y and z are the Cartesian axes in which the conventional cell's unit vectors are a = (0.999, 0.045, 0.025), b = (0.328, 0.944, 0.020), c = (0.090, 0.369, 0.925). Stresses are in GPa, and positive in tension.

| Strain | xx | yy | zz | yz | xz | xy | Energy (meV/atom) | Largest shift (Å) |
| --- | --- | --- | --- | --- | --- | --- | --- | --- |
| +xx | 1.233 | 0.391 | 0.445 | −0.118 | −0.005 | 0.052 | 0.321 | 0.010 |
| −xx | −1.259 | −0.398 | −0.455 | 0.121 | 0.005 | −0.055 | 0.326 | 0.010 |
| +yy | 0.379 | 0.704 | 0.415 | −0.056 | −0.002 | 0.010 | 0.184 | 0.019 |
| −yy | −0.410 | −0.751 | −0.435 | 0.059 | 0.005 | −0.002 | 0.193 | 0.019 |
| +zz | 0.443 | 0.416 | 0.982 | −0.239 | 0.013 | 0.024 | 0.255 | 0.019 |
| −zz | −0.456 | −0.433 | −0.995 | 0.236 | −0.015 | −0.025 | 0.258 | 0.018 |
| +yz | −0.120 | −0.057 | −0.238 | 0.254 | −0.003 | −0.001 | 0.066 | 0.006 |
| −yz | 0.119 | 0.057 | 0.236 | −0.255 | 0.004 | 0.001 | 0.066 | 0.006 |
| +xz | −0.003 | −0.004 | 0.015 | −0.003 | 0.300 | −0.123 | 0.078 | 0.009 |
| −xz | 0.007 | 0.003 | −0.014 | 0.004 | −0.300 | 0.124 | 0.078 | 0.009 |
| +xy | 0.055 | 0.006 | 0.023 | −0.001 | −0.124 | 0.126 | 0.033 | 0.013 |
| −xy | −0.053 | −0.007 | −0.026 | 0.000 | 0.124 | −0.126 | 0.033 | 0.013 |

Each column of the stiffness is the difference between two such stresses over 0.012. So C₁₁ = (1.233 − (−1.259))/0.012 = 207.7 GPa. Making the matrix symmetric and giving it the relaxed structure's symmetry changes no entry by more than 0.1 GPa.

| C (GPa) | xx | yy | zz | yz | xz | xy |
| --- | --- | --- | --- | --- | --- | --- |
| xx | 207.7 | 65.8 | 74.9 | −19.9 | −0.8 | 9.0 |
| yy | 65.8 | 121.3 | 70.8 | −9.6 | −0.6 | 1.0 |
| zz | 74.9 | 70.8 | 164.8 | −39.5 | 2.4 | 4.1 |
| yz | −19.9 | −9.6 | −39.5 | 42.4 | −0.6 | −0.1 |
| xz | −0.8 | −0.6 | 2.4 | −0.6 | 50.1 | −20.6 |
| xy | 9.0 | 1.0 | 4.1 | −0.1 | −20.6 | 21.0 |

Its least eigenvalue is 9.9 GPa, so it resists every strain. Its inverse is the compliance S, and one over the sum of S's upper left nine entries is the static bulk modulus under even pressure, 84.9 GPa.

#### Grüneisen parameters

The force constants were calculated again in each of the twelve strained cells. A mode with eigenvector e and angular frequency ω then has γᵢ = −⟨e|∂D/∂εᵢ|e⟩/(2ω²) = −∂ln ω/∂εᵢ, where D is the dynamical matrix, and its volume parameter is the mean of γ along x, y and z. The optical modes at Γ are these. Modes within 0.005 THz share their mean. No separate long-range electric term is added to the phonons, so the splitting of longitudinal from transverse optical modes is missing at Γ and rough near it.

| Mode | THz | Mostly | γ xx | γ yy | γ zz | γ volume |
| --- | --- | --- | --- | --- | --- | --- |
| 4 | 1.64 | Pb 87% | 0.11 | 3.10 | −1.96 | 0.42 |
| 5 | 1.85 | Pb 82% | 1.41 | 6.29 | 5.22 | 4.31 |
| 6 | 2.07 | Pb 77% | 0.37 | −0.80 | 1.38 | 0.32 |
| 7 | 2.28 | Pb 77% | −0.41 | 0.90 | −0.13 | 0.12 |
| 8 | 2.42 | Pb 82% | 0.68 | 0.73 | 0.27 | 0.56 |
| 9 | 2.62 | Pb 73% | 0.06 | 0.62 | −0.15 | 0.18 |
| 10 | 2.70 | Pb 83% | 0.62 | −0.20 | 0.74 | 0.39 |
| 11 | 2.99 | Pb 67% | 0.54 | −0.45 | 0.50 | 0.19 |
| 12 | 3.05 | Pb 50% | 1.93 | 1.40 | 0.54 | 1.29 |
| 13 | 3.35 | Ir 49% | 0.39 | 0.13 | 0.60 | 0.37 |
| 14 | 3.57 | Ir 52% | 0.90 | −0.10 | 0.86 | 0.55 |
| 15 | 3.81 | Ir 56% | 0.12 | 0.12 | 0.00 | 0.08 |
| 16 | 4.06 | Ir 73% | −0.18 | 0.15 | −0.62 | −0.22 |
| 17 | 4.62 | Ga 47% | 1.07 | −0.16 | 0.93 | 0.62 |
| 18 | 5.27 | Ga 54% | 0.66 | 0.56 | 0.78 | 0.67 |
| 19 | 5.74 | Ga 48% | 0.71 | −0.39 | −0.02 | 0.10 |
| 20 | 6.04 | Ir 46% | 0.11 | 0.55 | 0.18 | 0.28 |
| 21 | 6.30 | Ir 60% | 0.98 | 0.16 | 0.07 | 0.40 |
| 22 | 6.37 | O 50% | −0.16 | 0.12 | 0.59 | 0.18 |
| 23 | 6.90 | O 51% | 0.50 | 0.42 | 0.14 | 0.35 |
| 24 | 7.29 | Ga 69% | 0.32 | 0.87 | 1.02 | 0.74 |
| 25 | 7.53 | O 49% | 0.73 | 0.31 | 0.42 | 0.49 |
| 26 | 8.19 | O 61% | 1.73 | −0.07 | 0.73 | 0.80 |
| 27 | 8.65 | O 51% | 1.12 | 0.23 | 0.74 | 0.70 |
| 28 | 8.98 | O 76% | 0.50 | 0.08 | −0.01 | 0.19 |
| 29 | 9.37 | O 90% | −0.13 | 0.45 | 1.19 | 0.50 |
| 30 | 9.55 | O 55% | 0.57 | −0.09 | 0.20 | 0.23 |
| 31 | 10.24 | O 91% | 1.69 | −0.02 | 0.59 | 0.75 |
| 32 | 10.75 | O 97% | 0.66 | 0.69 | 1.20 | 0.85 |
| 33 | 11.04 | O 98% | 0.44 | 0.01 | 0.85 | 0.43 |
| 34 | 11.44 | O 89% | 0.76 | 0.43 | 1.15 | 0.78 |
| 35 | 11.91 | O 92% | 1.22 | 1.37 | 1.41 | 1.33 |
| 36 | 13.11 | O 91% | 1.19 | 1.04 | 1.38 | 1.20 |
| 37 | 13.66 | O 88% | 1.24 | 0.77 | 1.05 | 1.02 |
| 38 | 13.99 | O 88% | 1.32 | 0.58 | 0.71 | 0.87 |
| 39 | 14.12 | O 86% | 1.44 | 0.18 | 0.55 | 0.72 |
| 40 | 14.37 | O 93% | 0.97 | 0.66 | 0.90 | 0.84 |
| 41 | 14.50 | O 90% | 0.88 | 0.56 | 0.82 | 0.75 |
| 42 | 14.75 | O 95% | 1.24 | 0.52 | 0.60 | 0.78 |
| 43 | 15.11 | O 93% | 0.97 | 0.36 | 0.86 | 0.73 |
| 44 | 15.27 | O 89% | 1.25 | 1.03 | 0.83 | 1.04 |
| 45 | 15.56 | O 94% | 0.92 | 0.56 | 0.69 | 0.72 |
| 46 | 15.66 | O 95% | 1.05 | 0.44 | 0.34 | 0.61 |
| 47 | 15.75 | O 93% | 0.98 | 0.21 | 0.69 | 0.63 |
| 48 | 16.01 | O 94% | 0.74 | 0.52 | 0.66 | 0.64 |
| 49 | 16.21 | O 93% | 0.83 | 0.23 | 0.60 | 0.55 |
| 50 | 16.27 | O 94% | 1.09 | 0.51 | 0.88 | 0.82 |
| 51 | 16.54 | O 98% | 1.10 | 0.75 | 0.91 | 0.92 |
| 52 | 16.75 | O 96% | 1.05 | 0.91 | 0.75 | 0.90 |
| 53 | 16.92 | O 98% | 0.91 | 0.64 | 0.57 | 0.71 |
| 54 | 17.12 | O 96% | 0.85 | 0.40 | 0.68 | 0.64 |
| 55 | 17.31 | O 97% | 0.60 | 0.80 | 0.81 | 0.73 |
| 56 | 17.40 | O 98% | 0.71 | 0.86 | 0.62 | 0.73 |
| 57 | 17.65 | O 95% | 0.62 | 0.47 | 0.78 | 0.62 |
| 58 | 18.31 | O 98% | 0.66 | 0.78 | 0.60 | 0.68 |
| 59 | 18.48 | O 97% | 0.54 | 0.23 | 0.75 | 0.51 |
| 60 | 19.03 | O 99% | 0.72 | 0.35 | 0.47 | 0.52 |

Over the whole mesh, with the branches numbered by frequency at each wave vector:

| Branch | Range (THz) | Mean γ | Its standard deviation | Heat capacity at 300 K (k) | Mostly |
| --- | --- | --- | --- | --- | --- |
| 1 | 0.22 to 1.39 | 0.37 | 0.76 | 0.997 | Pb 56% |
| 2 | 0.26 to 1.62 | 0.78 | 0.69 | 0.996 | Pb 68% |
| 3 | 0.44 to 1.79 | 1.21 | 0.87 | 0.995 | Pb 71% |
| 4 | 1.56 to 1.96 | 1.34 | 0.86 | 0.993 | Pb 76% |
| 5 | 1.74 to 2.07 | 1.29 | 0.81 | 0.992 | Pb 76% |
| 6 | 1.83 to 2.26 | 0.99 | 0.57 | 0.991 | Pb 74% |
| 7 | 2.15 to 2.42 | 0.73 | 0.29 | 0.989 | Pb 77% |
| 8 | 2.33 to 2.61 | 0.71 | 0.27 | 0.987 | Pb 80% |
| 9 | 2.45 to 2.81 | 0.54 | 0.29 | 0.986 | Pb 74% |
| 10 | 2.64 to 3.08 | 0.49 | 0.24 | 0.983 | Pb 57% |
| 11 | 2.86 to 3.24 | 0.67 | 0.21 | 0.980 | Pb 45% |
| 12 | 3.07 to 3.50 | 0.56 | 0.20 | 0.977 | Ir 42% |
| 13 | 3.28 to 3.85 | 0.43 | 0.20 | 0.975 | Ir 48% |
| 14 | 3.55 to 4.02 | 0.46 | 0.27 | 0.969 | Ir 54% |
| 15 | 3.83 to 4.38 | 0.39 | 0.17 | 0.966 | Ir 60% |
| 16 | 4.02 to 4.68 | 0.11 | 0.14 | 0.960 | Ir 55% |
| 17 | 4.50 to 4.90 | 0.38 | 0.15 | 0.954 | Ga 40% |
| 18 | 4.78 to 5.33 | 0.47 | 0.12 | 0.948 | Ga 44% |
| 19 | 5.22 to 5.79 | 0.50 | 0.12 | 0.939 | Ga 44% |
| 20 | 5.70 to 6.11 | 0.25 | 0.15 | 0.930 | Ir 41% |
| 21 | 5.94 to 6.45 | 0.26 | 0.10 | 0.923 | Ir 41% |
| 22 | 6.29 to 6.83 | 0.32 | 0.11 | 0.913 | O 38% |
| 23 | 6.85 to 7.19 | 0.30 | 0.08 | 0.902 | O 43% |
| 24 | 7.28 to 7.56 | 0.53 | 0.17 | 0.891 | Ga 47% |
| 25 | 7.46 to 7.87 | 0.59 | 0.11 | 0.884 | Ga 41% |
| 26 | 8.07 to 8.36 | 0.68 | 0.06 | 0.867 | O 60% |
| 27 | 8.40 to 8.73 | 0.67 | 0.08 | 0.856 | O 59% |
| 28 | 8.73 to 9.25 | 0.37 | 0.10 | 0.844 | O 74% |
| 29 | 9.03 to 9.45 | 0.38 | 0.07 | 0.836 | O 75% |
| 30 | 9.42 to 10.22 | 0.37 | 0.10 | 0.816 | O 86% |
| 31 | 10.25 to 10.64 | 0.54 | 0.14 | 0.797 | O 92% |
| 32 | 10.44 to 11.00 | 0.70 | 0.12 | 0.785 | O 92% |
| 33 | 10.67 to 11.47 | 0.75 | 0.13 | 0.775 | O 95% |
| 34 | 11.43 to 11.85 | 0.93 | 0.12 | 0.755 | O 93% |
| 35 | 11.88 to 12.53 | 1.09 | 0.15 | 0.737 | O 90% |
| 36 | 12.91 to 13.30 | 1.04 | 0.09 | 0.702 | O 91% |
| 37 | 13.45 to 13.90 | 0.87 | 0.06 | 0.681 | O 89% |
| 38 | 13.75 to 14.15 | 0.84 | 0.07 | 0.671 | O 89% |
| 39 | 13.97 to 14.44 | 0.78 | 0.06 | 0.662 | O 91% |
| 40 | 14.19 to 14.58 | 0.77 | 0.08 | 0.654 | O 91% |
| 41 | 14.36 to 14.89 | 0.75 | 0.06 | 0.647 | O 92% |
| 42 | 14.57 to 15.05 | 0.74 | 0.07 | 0.639 | O 92% |
| 43 | 14.83 to 15.22 | 0.75 | 0.08 | 0.631 | O 92% |
| 44 | 14.98 to 15.47 | 0.74 | 0.09 | 0.624 | O 93% |
| 45 | 15.26 to 15.60 | 0.75 | 0.08 | 0.616 | O 93% |
| 46 | 15.43 to 15.78 | 0.74 | 0.09 | 0.610 | O 94% |
| 47 | 15.64 to 15.98 | 0.75 | 0.06 | 0.603 | O 95% |
| 48 | 15.81 to 16.14 | 0.79 | 0.09 | 0.595 | O 95% |
| 49 | 16.08 to 16.46 | 0.72 | 0.08 | 0.586 | O 96% |
| 50 | 16.25 to 16.59 | 0.78 | 0.08 | 0.580 | O 96% |
| 51 | 16.38 to 16.79 | 0.76 | 0.10 | 0.574 | O 97% |
| 52 | 16.58 to 16.95 | 0.75 | 0.10 | 0.566 | O 97% |
| 53 | 16.86 to 17.10 | 0.74 | 0.12 | 0.559 | O 97% |
| 54 | 17.04 to 17.40 | 0.69 | 0.09 | 0.552 | O 97% |
| 55 | 17.20 to 17.60 | 0.68 | 0.07 | 0.545 | O 97% |
| 56 | 17.39 to 17.85 | 0.65 | 0.05 | 0.537 | O 96% |
| 57 | 17.58 to 17.94 | 0.65 | 0.05 | 0.531 | O 96% |
| 58 | 17.86 to 18.31 | 0.65 | 0.04 | 0.519 | O 97% |
| 59 | 18.25 to 18.59 | 0.59 | 0.05 | 0.508 | O 97% |
| 60 | 18.59 to 19.60 | 0.53 | 0.04 | 0.490 | O 95% |

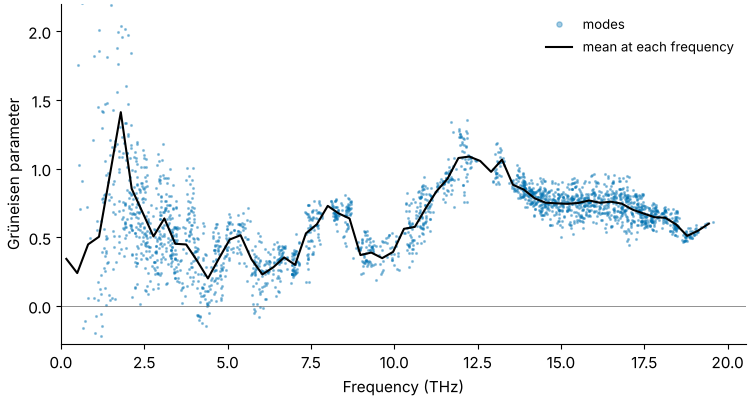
The volume Grüneisen parameters of 2,500 modes of S58 picked at random from the mesh, of which 33 lie outside the plot. A positive one softens as the crystal swells. Modes with a negative one hold 2.0% of the heat capacity at 300 K.

#### Expansion to first order

Warming at a fixed cell builds up a thermal pressure, positive in compression, whose slope with temperature is Σ c·γᵢ/V over the modes, where c is a mode's heat capacity. Letting the cell yield turns that into α = S·Σ c·γ/V. At 300 K, Cv = 2.3485 k per atom and V = 13.854 Å³ per atom, so Cv/V = 2.3404 MPa/K.

| Direction | γ, weighted by heat capacity | Thermal pressure's slope (MPa/K) | α (10⁻⁶/K) |
| --- | --- | --- | --- |
| xx | 0.744 | 1.741 | 5.76 |
| yy | 0.573 | 1.340 | 4.97 |
| zz | 0.632 | 1.480 | 5.83 |
| yz | −0.083 | −0.195 | 4.48 |
| xz | −0.070 | −0.165 | −9.70 |
| xy | −0.018 | −0.043 | −15.38 |

The first three add up to a volume coefficient of 16.6×10⁻⁶/K, and the shears are engineering strains. The tensor's principal values are −2.8, 3.6, 15.7×10⁻⁶/K. Zero-point motion alone swells the static cell by 0.44% in volume. The heat capacity at constant pressure adds T·V·α·C·α, which is 0.0080 k per atom at 300 K.

| T (K) | γ = αBV/Cv | α along a (10⁻⁶/K) | along b | along c | α volume | Volume over the static one (%) | Cp (J/(K mol of atoms)) |
| --- | --- | --- | --- | --- | --- | --- | --- |
| 30 | 1.119 | −0.31 | −0.27 | 1.47 | 3.57 | 0.445 | 2.262 |
| 40 | 1.002 | −0.17 | −0.29 | 1.98 | 4.85 | 0.450 | 3.431 |
| 50 | 0.915 | 0.03 | −0.37 | 2.37 | 5.80 | 0.455 | 4.491 |
| 75 | 0.782 | 0.60 | −0.62 | 3.14 | 7.48 | 0.472 | 6.779 |
| 100 | 0.713 | 1.20 | −0.79 | 3.77 | 8.86 | 0.492 | 8.809 |
| 125 | 0.673 | 1.83 | −0.80 | 4.30 | 10.19 | 0.516 | 10.736 |
| 150 | 0.648 | 2.43 | −0.69 | 4.72 | 11.47 | 0.543 | 12.549 |
| 200 | 0.621 | 3.49 | −0.33 | 5.31 | 13.69 | 0.606 | 15.638 |
| 250 | 0.608 | 4.27 | 0.02 | 5.68 | 15.36 | 0.679 | 17.940 |
| 300 | 0.600 | 4.83 | 0.31 | 5.92 | 16.56 | 0.759 | 19.593 |
| 350 | 0.596 | 5.22 | 0.53 | 6.08 | 17.41 | 0.844 | 20.781 |
| 400 | 0.593 | 5.51 | 0.69 | 6.19 | 18.04 | 0.933 | 21.649 |
| 450 | 0.591 | 5.72 | 0.82 | 6.27 | 18.50 | 1.024 | 22.297 |
| 500 | 0.589 | 5.88 | 0.91 | 6.33 | 18.85 | 1.117 | 22.791 |
| 600 | 0.587 | 6.10 | 1.04 | 6.41 | 19.33 | 1.309 | 23.482 |
| 700 | 0.586 | 6.24 | 1.13 | 6.46 | 19.63 | 1.503 | 23.934 |
| 800 | 0.586 | 6.33 | 1.18 | 6.49 | 19.84 | 1.701 | 24.248 |
| 900 | 0.585 | 6.40 | 1.22 | 6.51 | 19.98 | 1.900 | 24.479 |
| 1000 | 0.585 | 6.45 | 1.25 | 6.53 | 20.08 | 2.100 | 24.657 |

Under 30 K the mesh is too coarse for the few modes that count.

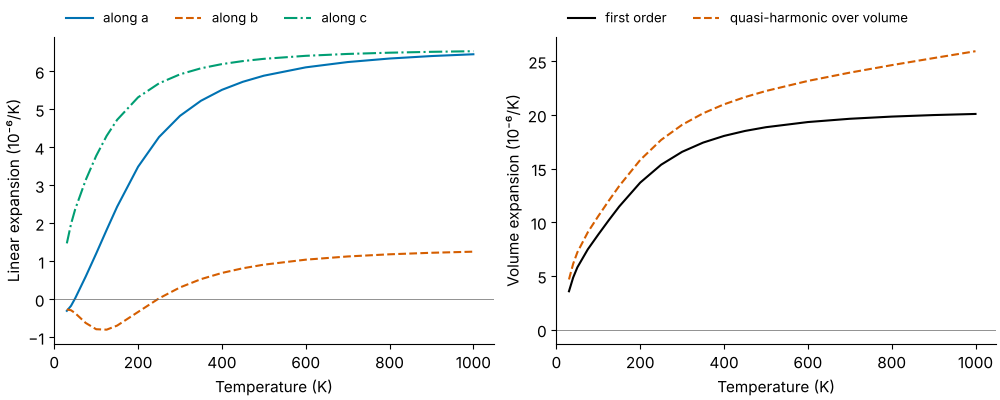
The coefficients of thermal expansion of S58, along the conventional cell's axes to first order (left) and of its volume (right). The quasi-harmonic curve ends where its least free energy leaves the volumes in the fit, or at 1,000 K.

#### The quasi-harmonic approximation over volume

At each of these volumes the cell's shape and the atoms were relaxed in the static potential, and the phonons were calculated again. Energies are in meV per atom, the static one being measured from the static minimum.

| Change (%) | Volume (Å³/atom) | Static energy | Static pressure (GPa) | Lowest mode (THz) | Mean (THz) | Phonons' free energy at 0 K | 300 K | 600 K | 900 K | In the fit |
| --- | --- | --- | --- | --- | --- | --- | --- | --- | --- | --- |
| −3.5 | 13.369 | 4.87 | 3.349 | 0.22 | 10.184 | 63.18 | 29.07 | −65.56 | −197.36 | yes |
| −2.0 | 13.577 | 1.54 | 1.818 | 0.22 | 10.093 | 62.61 | 28.13 | −67.16 | −199.67 | yes |
| −1.0 | 13.715 | 0.38 | 0.879 | 0.21 | 10.038 | 62.27 | 27.57 | −68.11 | −201.05 | yes |
| 0.0 | 13.854 | 0.00 | 0.000 | 0.21 | 9.984 | 61.94 | 27.02 | −69.06 | −202.44 | yes |
| 1.0 | 13.993 | 0.36 | −0.820 | 0.20 | 9.932 | 61.62 | 26.44 | −70.06 | −203.90 | yes |
| 2.0 | 14.131 | 1.40 | −1.570 | 0.20 | 9.880 | 61.29 | 25.81 | −71.18 | −205.53 | yes |
| 3.5 | 14.339 | 4.08 | −2.547 | 0.20 | 9.812 | 60.87 | 24.93 | −72.75 | −207.82 | yes |
| 5.0 | 14.547 | 7.95 | −3.378 | 0.19 | 9.754 | 60.51 | 24.18 | −74.09 | −209.78 | yes |
| 7.0 | 14.824 | 14.46 | −4.065 | 0.16 | 9.713 | 60.26 | 23.80 | −74.72 | −210.69 | no |
| 9.5 | 15.170 | 23.49 | −4.227 | 0.09 | 9.716 | 60.27 | 23.81 | −74.68 | −210.62 | no |

Modes that are imaginary or under 0.1 THz are left out of the sums, and take their entropy with them. So the fit uses the longest run of volumes round the static one in which a real lowest mode keeps a third of its frequency, the share that is left out changes by under 0.05%, the cell relaxed, and the results lie on smooth curves.

The static energy is fitted by a third-order Birch–Murnaghan curve, which gives the calculated pressures within 0.05 GPa, and the phonons' free energy by a parabola, which misses it at 300 K by at most 0.054 meV per atom. Their sum F is least at the equilibrium volume. There B = V·∂²F/∂V², α = (∂s/∂V)/B with s the entropy, and Cp = Cv + T·V·B·α².

| T (K) | Volume (Å³/atom) | B (GPa) | α volume (10⁻⁶/K) | The same to first order | Cp (J/(K mol of atoms)) |
| --- | --- | --- | --- | --- | --- |
| 0 | 13.9149 | 83.1 | 0.0 | 0.0 | 0.000 |
| 50 | 13.9173 | 82.8 | 7.2 | 5.8 | 4.509 |
| 75 | 13.9202 | 82.5 | 9.1 | 7.5 | 6.796 |
| 100 | 13.9237 | 82.2 | 10.6 | 8.9 | 8.831 |
| 125 | 13.9276 | 81.9 | 12.0 | 10.2 | 10.764 |
| 150 | 13.9320 | 81.6 | 13.4 | 11.5 | 12.582 |
| 200 | 13.9423 | 81.0 | 15.8 | 13.7 | 15.678 |
| 250 | 13.9538 | 80.3 | 17.7 | 15.4 | 17.982 |
| 300 | 13.9667 | 79.6 | 19.1 | 16.6 | 19.635 |
| 350 | 13.9806 | 79.0 | 20.1 | 17.4 | 20.822 |
| 400 | 13.9950 | 78.3 | 21.0 | 18.0 | 21.689 |
| 450 | 14.0097 | 77.6 | 21.7 | 18.5 | 22.337 |
| 500 | 14.0250 | 76.9 | 22.2 | 18.8 | 22.832 |
| 600 | 14.0571 | 75.5 | 23.2 | 19.3 | 23.526 |
| 700 | 14.0901 | 74.1 | 23.9 | 19.6 | 23.984 |
| 800 | 14.1245 | 72.7 | 24.6 | 19.8 | 24.306 |
| 900 | 14.1598 | 71.3 | 25.3 | 20.0 | 24.548 |
| 1000 | 14.1961 | 69.9 | 25.9 | 20.1 | 24.739 |

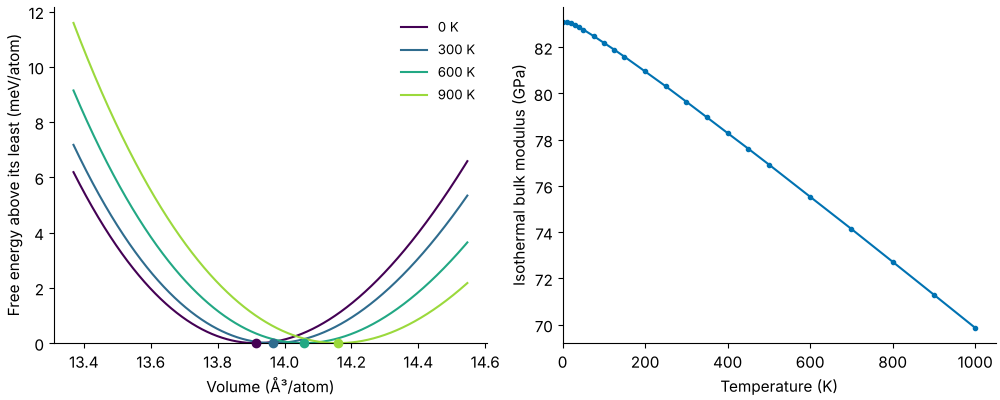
The fitted quasi-harmonic free energy of S58 against volume, each curve measured from its own lowest value, with a dot on each minimum that lies inside the range (left). The bulk modulus is the curvature at the minimum (right).

#### Error bars

The first-order calculation was repeated with a supercell of 1340 atoms, a mesh of 8×8×6 and strains of ±1.0%. Its lowest mode is 0.28 THz. At 300 K the two runs give the following.

| Run | α along a (10⁻⁶/K) | along b | along c | α volume | γ = αBV/Cv | Static B (GPa) | Cp (J/(K mol of atoms)) | Entropy (J/(K mol of atoms)) |
| --- | --- | --- | --- | --- | --- | --- | --- | --- |
| Main | 4.83 | 0.31 | 5.92 | 16.56 | 0.60 | 84.87 | 19.59 | 22.72 |
| Repeated | 4.65 | −0.11 | 6.39 | 16.80 | 0.61 | 84.79 | 19.60 | 22.72 |

The fit over volume was repeated without an outer volume.

| Fit | B (GPa) | α volume (10⁻⁶/K) |
| --- | --- | --- |
| All volumes | 79.64 | 19.07 |
| Without the smallest | 80.08 | 18.88 |
| Without the largest | 79.27 | 19.63 |

| Value | Source | Arithmetic | Change |
| --- | --- | --- | --- |
| Volume expansion, first order (10⁻⁶/K) | supercell, mesh and strain | 16.80 − 16.56 | 0.24 |
| Volume expansion, first order (10⁻⁶/K) | the two theories | 19.07 − 16.56 | 2.51 |
| Volume expansion, quasi-harmonic over volume (10⁻⁶/K) | the two theories | 16.56 − 19.07 | −2.51 |
| Volume expansion, quasi-harmonic over volume (10⁻⁶/K) | the fit's range | 19.63 − 19.07 | 0.56 |
| Grüneisen parameter, αBV/Cv | supercell, mesh and strain | 0.61 − 0.60 | 0.01 |
| Grüneisen parameter, αBV/Cv | the two theories | 2.51 × 0.0363, which is BV/Cv in 10⁶ K | 0.09 |
| Cp (J/(K mol of atoms)) | supercell, mesh and strain | 19.60 − 19.59 | 0.01 |
| Cp (J/(K mol of atoms)) | the expansion's bar | 2 × 2.52/22.07 × 0.07, which is Cp − Cv; 22.07 is the sum of the principal expansions without their signs | 0.02 |
| Vibrational entropy (J/(K mol of atoms)) | supercell, mesh and strain | 22.72 − 22.72 | 0.00 |
| Static bulk modulus (GPa) | supercell, mesh and strain | 84.79 − 84.87 | −0.08 |
| Bulk modulus, quasi-harmonic over volume (GPa) | the fit's range | 80.08 − 79.64 | 0.44 |

A value's bar is the root of the sum of the squares of its changes, and at least one in the last place that is printed.

### The polymorph's values

| At 300 K | Value | Error bar | The bar covers |
| --- | --- | --- | --- |
| Volume expansion, first order (10⁻⁶/K) | 16.6 | ±2.5 | supercell, mesh and strain; the two theories |
| Volume expansion, quasi-harmonic over volume (10⁻⁶/K) | 19.1 | ±2.6 | the two theories; the fit's range |
| Grüneisen parameter, αBV/Cv | 0.60 | ±0.09 | supercell, mesh and strain; the two theories |
| Cp (J/(K mol of atoms)) | 19.59 | ±0.02 | supercell, mesh and strain; the expansion's bar |
| Vibrational entropy (J/(K mol of atoms)) | 22.72 | ±0.01 | supercell, mesh and strain |
| Static bulk modulus (GPa) | 84.9 | ±0.1 | supercell, mesh and strain |
| Bulk modulus, quasi-harmonic over volume (GPa) | 79.6 | ±0.4 | the fit's range |
| Cp (J/(g K)) | 0.256 | ±0.001 | supercell, mesh and strain; the expansion's bar |
| Debye temperature of the hot limit, from the mean square frequency (K) | 715 | not calculated | nothing |

The linear expansion of S58 at 300 K, to first order and in 10⁻⁶/K, is:

| Run | Along a | Along b | Along c | Least principal value | Middle | Greatest |
| --- | --- | --- | --- | --- | --- | --- |
| Main | 4.8 | 0.3 | 5.9 | −2.8 | 3.6 | 15.7 |
| Repeated with other settings | 4.6 | −0.1 | 6.4 | −3.3 | 3.8 | 16.4 |

No bar covers anharmonicity beyond the quasi-harmonic level or the functional's error. The potential has no spins, so magnetic order, its heat capacity and its coupling to the lattice are left out. No separate long-range electric term is added to the phonons, so the splitting of longitudinal from transverse optical modes is missing at Γ and rough near it. Values above room temperature assume that the phase survives.

## Thermal conductivity of the lattice of polymorph S58

The phonons here are calculated in the learned interatomic potential that was used for the structure search.

Phonons carry heat in two ways. Each mode travels as a particle until it is scattered, which gives κ = Σ c·v·v·τ/V from its heat capacity c, group velocity v and lifetime τ. Where branches lie closer together than their widths, heat also passes between them like a wave. That second part, the coherence, comes from the terms of the Green–Kubo formula that join two different branches at one wave vector, each weighted by a Lorentzian of their difference in frequency with the sum of their widths. It is negligible in simple crystals, but its share grows with temperature, and it can dominate in large or soft cells. Both need the modes' widths, and so the cubic part of the energy.

### Polymorph S58

The structure (20 atoms in the primitive cell) is at rest in the potential, and its harmonic constants come from a supercell of 2760 atoms.

#### How anharmonic it is

Six supercells were drawn at each temperature from the harmonic phonons' own distribution of displacements, with zero-point motion and without modes under 0.3 THz. The measure is the rms of the force that the harmonic constants miss, over the rms of the whole force. The test's supercell is smaller than the phonons', and has harmonic constants of its own. Perturbation theory is taken here to be rough where that passes 0.4.

| T (K) | All atoms | O | Ga | Ir | Pb |
| --- | --- | --- | --- | --- | --- |
| 100 | 0.181 | 0.180 | 0.218 | 0.168 | 0.215 |
| 300 | 0.226 | 0.230 | 0.306 | 0.182 | 0.256 |
| 600 | 0.291 | 0.299 | 0.385 | 0.227 | 0.350 |

#### Third-order force constants

Each atom of the primitive cell was moved by ±0.03 Å along each axis, together with each atom within 5.44 Å of it, in a supercell of 120 atoms. That took 36,936 supercells. From the force F on a third atom, Φ = −[F(+,+) − F(+,−) − F(−,+) + F(−,−)]/(4h²), where h is the step. The constants were kept for the 27,530 ordered sets of three atoms, the first in the primitive cell, that all lie within that range of one another. They should not depend on the order of the three, and averaging over the orders changed them by 0.73%. They should also sum to zero over any one atom, since moving the whole crystal costs nothing. The cut-off breaks that rule slightly, and restoring it changed them by 1.73%.

#### Widths

A mode decays into two others, or merges with one, at a rate given by the golden rule, and its width is that rate over 2π. The sum runs over a mesh of 336 wave vectors, of which 170 are distinct, with tetrahedra for the conservation of energy. Natural isotopes add a width that doesn't depend on temperature. Widths here are full widths in THz, and a lifetime is τ = 1/(2π × width). These are the optical modes at Γ. The rule fails for a mode that is wider than its frequency, and overstates the isotopes' width in a flat branch. No separate long-range electric term is added to the phonons, so the splitting of longitudinal from transverse optical modes is missing at Γ and rough near it.

| Mode | THz | Width at 100 K | 300 K | 600 K | From isotopes | Lifetime at 300 K (ps) |
| --- | --- | --- | --- | --- | --- | --- |
| 4 | 1.64 | 0.0092 | 0.0318 | 0.0656 | 0.0001 | 4.98 |
| 5 | 1.85 | 0.0171 | 0.0681 | 0.1434 | 0.0001 | 2.33 |
| 6 | 2.07 | 0.0065 | 0.0251 | 0.0531 | 0.0000 | 6.32 |
| 7 | 2.28 | 0.0062 | 0.0238 | 0.0504 | 0.0002 | 6.64 |
| 8 | 2.42 | 0.0054 | 0.0236 | 0.0511 | 0.0002 | 6.70 |
| 9 | 2.62 | 0.0078 | 0.0284 | 0.0595 | 0.0001 | 5.58 |
| 10 | 2.70 | 0.0136 | 0.0553 | 0.1157 | 0.0001 | 2.87 |
| 11 | 2.99 | 0.0122 | 0.0488 | 0.1028 | 0.0001 | 3.26 |
| 12 | 3.05 | 0.0244 | 0.0962 | 0.2014 | 0.0001 | 1.65 |
| 13 | 3.35 | 0.0221 | 0.0776 | 0.1605 | 0.0002 | 2.05 |
| 14 | 3.57 | 0.0312 | 0.1247 | 0.2604 | 0.0000 | 1.28 |
| 15 | 3.81 | 0.0175 | 0.0684 | 0.1446 | 0.0001 | 2.32 |
| 16 | 4.06 | 0.0167 | 0.0650 | 0.1366 | 0.0002 | 2.44 |
| 17 | 4.62 | 0.0557 | 0.2362 | 0.4992 | 0.0041 | 0.662 |
| 18 | 5.27 | 0.0341 | 0.1286 | 0.2703 | 0.0048 | 1.19 |
| 19 | 5.74 | 0.0609 | 0.2222 | 0.4621 | 0.0009 | 0.713 |
| 20 | 6.04 | 0.0490 | 0.1790 | 0.3738 | 0.0004 | 0.887 |
| 21 | 6.30 | 0.0308 | 0.1191 | 0.2512 | 0.0002 | 1.33 |
| 22 | 6.37 | 0.0480 | 0.1767 | 0.3717 | 0.0002 | 0.899 |
| 23 | 6.90 | 0.0249 | 0.0957 | 0.2023 | 0.0000 | 1.66 |
| 24 | 7.29 | 0.0636 | 0.2297 | 0.4797 | 0.0021 | 0.687 |
| 25 | 7.53 | 0.0207 | 0.0877 | 0.1884 | 0.0050 | 1.72 |
| 26 | 8.19 | 0.1364 | 0.4230 | 0.8644 | 0.0041 | 0.373 |
| 27 | 8.65 | 0.0797 | 0.2482 | 0.5105 | 0.0075 | 0.622 |
| 28 | 8.98 | 0.0507 | 0.1795 | 0.3735 | 0.0013 | 0.881 |
| 29 | 9.37 | 0.0721 | 0.2232 | 0.4557 | 0.0012 | 0.709 |
| 30 | 9.55 | 0.0801 | 0.2549 | 0.5246 | 0.0011 | 0.622 |
| 31 | 10.24 | 0.0998 | 0.3671 | 0.7730 | 0.0000 | 0.434 |
| 32 | 10.75 | 0.1375 | 0.4491 | 0.9250 | 0.0014 | 0.353 |
| 33 | 11.04 | 0.0843 | 0.2255 | 0.4504 | 0.0022 | 0.699 |
| 34 | 11.44 | 0.0925 | 0.2894 | 0.5932 | 0.0004 | 0.549 |
| 35 | 11.91 | 0.1608 | 0.4600 | 0.9293 | 0.0001 | 0.346 |
| 36 | 13.11 | 0.1140 | 0.3327 | 0.6723 | 0.0032 | 0.474 |
| 37 | 13.66 | 0.0763 | 0.2152 | 0.4320 | 0.0025 | 0.731 |
| 38 | 13.99 | 0.0660 | 0.1921 | 0.3880 | 0.0021 | 0.819 |
| 39 | 14.12 | 0.0563 | 0.1630 | 0.3294 | 0.0033 | 0.957 |
| 40 | 14.37 | 0.0861 | 0.2317 | 0.4615 | 0.0025 | 0.680 |
| 41 | 14.50 | 0.1019 | 0.2614 | 0.5170 | 0.0036 | 0.601 |
| 42 | 14.75 | 0.1420 | 0.3572 | 0.7032 | 0.0028 | 0.442 |
| 43 | 15.11 | 0.0654 | 0.1763 | 0.3512 | 0.0034 | 0.886 |
| 44 | 15.27 | 0.0845 | 0.2401 | 0.4823 | 0.0023 | 0.656 |
| 45 | 15.56 | 0.1200 | 0.2825 | 0.5494 | 0.0034 | 0.557 |
| 46 | 15.66 | 0.0837 | 0.1997 | 0.3890 | 0.0023 | 0.788 |
| 47 | 15.75 | 0.1245 | 0.2677 | 0.5116 | 0.0024 | 0.589 |
| 48 | 16.01 | 0.1255 | 0.2892 | 0.5601 | 0.0042 | 0.542 |
| 49 | 16.21 | 0.0854 | 0.2068 | 0.4038 | 0.0078 | 0.742 |
| 50 | 16.27 | 0.1274 | 0.2807 | 0.5391 | 0.0018 | 0.563 |
| 51 | 16.54 | 0.0661 | 0.1633 | 0.3188 | 0.0068 | 0.936 |
| 52 | 16.75 | 0.0924 | 0.2190 | 0.4249 | 0.0044 | 0.712 |
| 53 | 16.92 | 0.1405 | 0.2904 | 0.5492 | 0.0024 | 0.544 |
| 54 | 17.12 | 0.1354 | 0.2758 | 0.5197 | 0.0059 | 0.565 |
| 55 | 17.31 | 0.1187 | 0.2544 | 0.4829 | 0.0039 | 0.616 |
| 56 | 17.40 | 0.1384 | 0.2972 | 0.5644 | 0.0055 | 0.526 |
| 57 | 17.65 | 0.1051 | 0.2256 | 0.4285 | 0.0053 | 0.689 |
| 58 | 18.31 | 0.1672 | 0.3372 | 0.6314 | 0.0018 | 0.470 |
| 59 | 18.48 | 0.1651 | 0.3350 | 0.6276 | 0.0073 | 0.465 |
| 60 | 19.03 | 0.1946 | 0.3946 | 0.7381 | 0.0036 | 0.400 |

Over the whole mesh at 300 K, with the branches numbered by frequency and the means weighted by heat capacity:

| Branch | Mean THz | Heat capacity (kJ/(m³ K)) | Mean speed (km/s) | Mean width (THz) | Particle conductivity (mW/(m K)) |
| --- | --- | --- | --- | --- | --- |
| 1 | 1.08 | 49.6 | 1.064 | 0.0188 | 370.6 |
| 2 | 1.30 | 49.5 | 1.025 | 0.0217 | 492.5 |
| 3 | 1.56 | 49.4 | 0.779 | 0.0301 | 321.3 |
| 4 | 1.75 | 49.5 | 0.495 | 0.0366 | 26.4 |
| 5 | 1.93 | 49.4 | 0.443 | 0.0350 | 23.1 |
| 6 | 2.11 | 49.4 | 0.617 | 0.0302 | 47.9 |
| 7 | 2.28 | 49.3 | 0.383 | 0.0289 | 17.3 |
| 8 | 2.45 | 49.2 | 0.356 | 0.0301 | 12.8 |
| 9 | 2.61 | 49.1 | 0.442 | 0.0364 | 18.2 |
| 10 | 2.85 | 49.0 | 0.584 | 0.0488 | 23.4 |
| 11 | 3.08 | 48.8 | 0.560 | 0.0699 | 20.5 |
| 12 | 3.31 | 48.7 | 0.493 | 0.0901 | 13.6 |
| 13 | 3.48 | 48.6 | 0.653 | 0.0786 | 27.4 |
| 14 | 3.82 | 48.3 | 0.735 | 0.0895 | 27.6 |
| 15 | 4.06 | 48.1 | 0.830 | 0.0931 | 31.4 |
| 16 | 4.36 | 47.8 | 0.921 | 0.0990 | 28.3 |
| 17 | 4.70 | 47.5 | 0.600 | 0.1461 | 9.7 |
| 18 | 5.03 | 47.2 | 0.688 | 0.1185 | 16.5 |
| 19 | 5.45 | 46.8 | 0.807 | 0.1333 | 16.2 |
| 20 | 5.87 | 46.3 | 0.661 | 0.1821 | 9.1 |
| 21 | 6.16 | 46.0 | 0.626 | 0.1894 | 7.2 |
| 22 | 6.57 | 45.5 | 0.649 | 0.2015 | 6.5 |
| 23 | 7.01 | 44.9 | 0.442 | 0.1762 | 3.6 |
| 24 | 7.42 | 44.4 | 0.366 | 0.1832 | 2.3 |
| 25 | 7.66 | 44.0 | 0.505 | 0.1893 | 4.1 |
| 26 | 8.23 | 43.2 | 0.269 | 0.3148 | 0.6 |
| 27 | 8.60 | 42.7 | 0.362 | 0.2551 | 1.5 |
| 28 | 8.99 | 42.1 | 0.517 | 0.2927 | 2.8 |
| 29 | 9.26 | 41.6 | 0.433 | 0.3527 | 1.5 |
| 30 | 9.85 | 40.7 | 1.052 | 0.2290 | 12.3 |
| 31 | 10.44 | 39.7 | 0.474 | 0.3186 | 1.9 |
| 32 | 10.78 | 39.1 | 0.576 | 0.3517 | 2.3 |
| 33 | 11.07 | 38.6 | 0.762 | 0.3270 | 4.3 |
| 34 | 11.63 | 37.6 | 0.520 | 0.3320 | 1.9 |
| 35 | 12.13 | 36.7 | 0.679 | 0.4660 | 2.4 |
| 36 | 13.12 | 35.0 | 0.403 | 0.3556 | 1.0 |
| 37 | 13.69 | 33.9 | 0.514 | 0.2482 | 2.3 |
| 38 | 13.94 | 33.4 | 0.433 | 0.2352 | 1.8 |
| 39 | 14.19 | 33.0 | 0.491 | 0.2255 | 2.2 |
| 40 | 14.41 | 32.6 | 0.491 | 0.2387 | 2.0 |
| 41 | 14.59 | 32.3 | 0.625 | 0.2230 | 3.5 |
| 42 | 14.80 | 31.9 | 0.578 | 0.2306 | 2.9 |
| 43 | 15.02 | 31.5 | 0.578 | 0.2438 | 2.8 |
| 44 | 15.21 | 31.1 | 0.632 | 0.2577 | 3.1 |
| 45 | 15.43 | 30.7 | 0.511 | 0.2509 | 2.1 |
| 46 | 15.60 | 30.4 | 0.517 | 0.2639 | 2.0 |
| 47 | 15.78 | 30.1 | 0.511 | 0.2455 | 2.0 |
| 48 | 15.99 | 29.7 | 0.480 | 0.2680 | 1.6 |
| 49 | 16.24 | 29.2 | 0.521 | 0.2745 | 1.9 |
| 50 | 16.41 | 28.9 | 0.483 | 0.2797 | 1.5 |
| 51 | 16.58 | 28.6 | 0.487 | 0.2616 | 1.6 |
| 52 | 16.80 | 28.2 | 0.460 | 0.2469 | 1.5 |
| 53 | 16.98 | 27.9 | 0.374 | 0.2523 | 1.0 |
| 54 | 17.19 | 27.5 | 0.445 | 0.2625 | 1.4 |
| 55 | 17.39 | 27.1 | 0.437 | 0.2831 | 1.2 |
| 56 | 17.61 | 26.7 | 0.488 | 0.2534 | 1.5 |
| 57 | 17.77 | 26.4 | 0.373 | 0.2466 | 0.9 |
| 58 | 18.11 | 25.9 | 0.493 | 0.3086 | 1.3 |
| 59 | 18.42 | 25.3 | 0.389 | 0.3485 | 0.7 |
| 60 | 18.93 | 24.4 | 0.828 | 0.3901 | 2.9 |

The heat capacity comes to 2.34 MJ/(m³ K), and the last column to 1.66 W/(m K). The mean mode moves at 0.58 km/s and has a width of 0.19 THz, against a mean spacing between branches of 19.60/60 = 0.33 THz. Weighted by the particle conductivity, the median speed is 1.95 km/s, the median lifetime 13 ps and the median mean free path 27 nm.

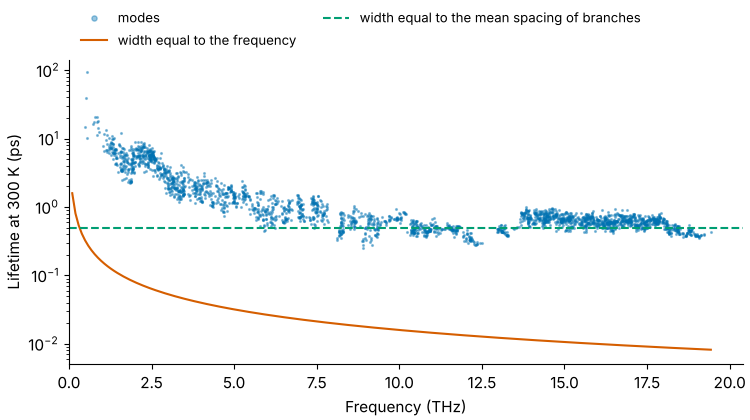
The lifetimes at 300 K of 2,500 modes of S58, picked at random from the mesh's distinct wave vectors. Modes below the dashed line overlap their neighbours, as do some above it where branches crowd. Below the solid line a mode would hardly oscillate, and none of those drawn lies there.

#### The conductivity

Conductivities are in W/(m K). x, y and z are the Cartesian axes in which the conventional cell's unit vectors are a = (0.999, 0.045, 0.025), b = (0.328, 0.944, 0.020), c = (0.090, 0.369, 0.925).

| T (K) | xx | yy | zz | yz | xz | xy | Mean as particles | Mean between branches | Mean in total | Width ÷ frequency, capped at 100%, mean by heat capacity |
| --- | --- | --- | --- | --- | --- | --- | --- | --- | --- | --- |
| 50 | 16.121 | 9.401 | 13.614 | −4.168 | −0.649 | 1.229 | 13.037 | 0.009 | 13.045 | 0.2% |
| 100 | 6.906 | 3.962 | 5.927 | −1.845 | −0.202 | 0.488 | 5.550 | 0.048 | 5.598 | 0.6% |
| 150 | 4.425 | 2.548 | 3.848 | −1.190 | −0.113 | 0.299 | 3.495 | 0.112 | 3.607 | 1.0% |
| 200 | 3.329 | 1.933 | 2.923 | −0.899 | −0.078 | 0.218 | 2.547 | 0.182 | 2.728 | 1.4% |
| 300 | 2.358 | 1.393 | 2.100 | −0.642 | −0.048 | 0.148 | 1.656 | 0.294 | 1.950 | 2.2% |
| 400 | 1.919 | 1.149 | 1.729 | −0.526 | −0.035 | 0.117 | 1.231 | 0.369 | 1.599 | 2.9% |
| 500 | 1.668 | 1.010 | 1.518 | −0.458 | −0.029 | 0.100 | 0.980 | 0.418 | 1.399 | 3.6% |
| 600 | 1.506 | 0.919 | 1.380 | −0.412 | −0.025 | 0.089 | 0.815 | 0.453 | 1.268 | 4.4% |
| 750 | 1.346 | 0.830 | 1.245 | −0.364 | −0.021 | 0.078 | 0.651 | 0.489 | 1.140 | 5.4% |
| 900 | 1.241 | 0.771 | 1.155 | −0.330 | −0.019 | 0.070 | 0.542 | 0.514 | 1.055 | 6.5% |

At 300 K the principal values are 1.01, 2.29 and 2.55, and the terms between branches give 15% of the mean. From 300 to 600 K the mean goes as T to the power −0.62, where particles with a classical heat capacity would give −1. The value at 50 K hangs on few modes, and is the least sure.

With the heat capacity C, the mean conductivity gives the diffusivity κ/C, which sets how fast a change of temperature spreads, and the effusivity √(κC), which sets how much heat a surface takes up.

| T (K) | κ (W/(m K)) | C (MJ/(m³ K)) | Diffusivity (mm²/s) | Effusivity (W √s/(m² K)) |
| --- | --- | --- | --- | --- |
| 100 | 5.60 | 1.05 | 5.31 | 2430 |
| 300 | 1.95 | 2.34 | 0.834 | 2140 |
| 600 | 1.27 | 2.79 | 0.454 | 1880 |

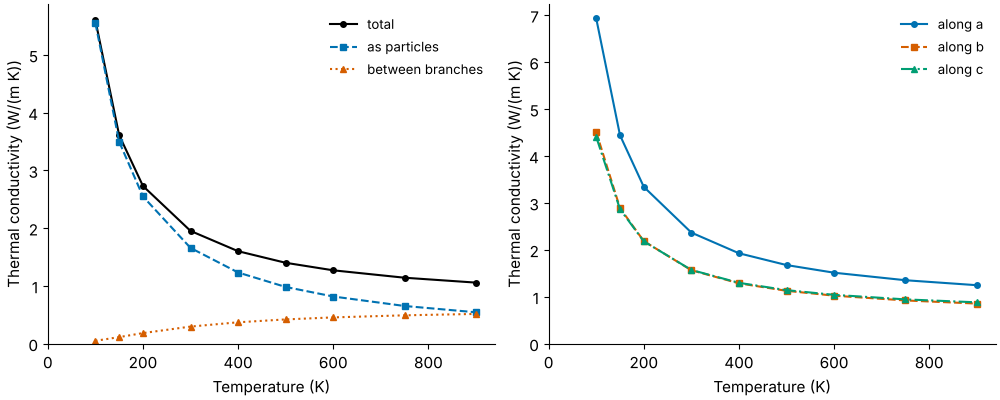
The lattice's thermal conductivity of S58, from the first run (on a mesh, with Lorentzian lines), as the mean over directions with its two parts (left), and in total along the conventional cell's axes (right).

#### Which phonons carry it

| Frequency (THz) | Particle conductivity at 300 K (mW/(m K)) |
| --- | --- |
| 0.00 to 0.98 | 639.7 |
| 0.98 to 1.96 | 589.4 |
| 1.96 to 2.94 | 120.6 |
| 2.94 to 3.92 | 90.3 |
| 3.92 to 4.90 | 73.9 |
| 4.90 to 5.88 | 36.0 |
| 5.88 to 6.86 | 17.7 |
| 6.86 to 7.84 | 10.0 |
| 7.84 to 8.82 | 2.4 |
| 8.82 to 9.80 | 9.0 |
| 9.80 to 10.78 | 10.9 |
| 10.78 to 11.76 | 6.7 |
| 11.76 to 12.74 | 2.5 |
| 12.74 to 13.72 | 2.4 |
| 13.72 to 14.70 | 10.3 |
| 14.70 to 15.68 | 13.0 |
| 15.68 to 16.67 | 8.9 |
| 16.67 to 17.65 | 6.3 |
| 17.65 to 18.63 | 3.3 |
| 18.63 to 19.61 | 2.9 |

| Mean free path up to (nm) | Share of the particle conductivity |
| --- | --- |
| 0.24 | 0.6% |
| 0.48 | 3.2% |
| 0.96 | 6.8% |
| 1.9 | 12.1% |
| 3.9 | 21.7% |
| 7.7 | 31.2% |
| 15 | 37.9% |
| 31 | 54.3% |
| 62 | 70.4% |
| 124 | 88.1% |

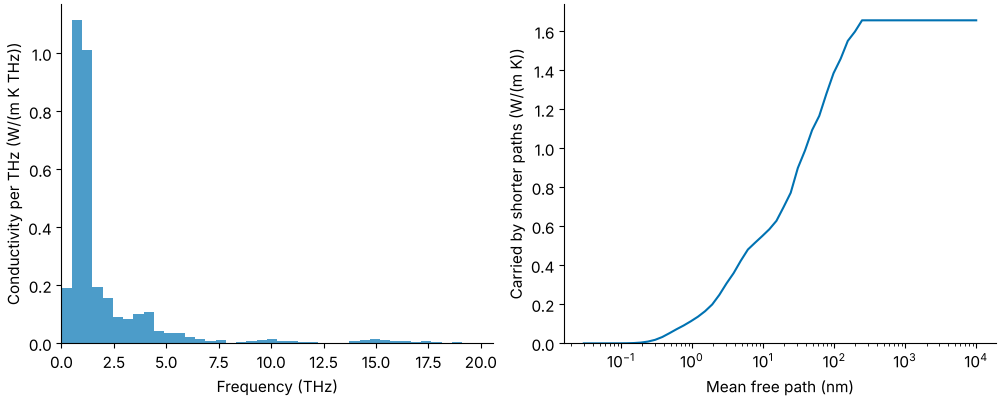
Which phonons of S58 carry the particle part of the conductivity at 300 K, by frequency (left) and accumulated over mean free path (right). Half of it comes from under 1.1 THz, and half from paths shorter than 27 nm.

Walls a distance L apart add a rate of about v/L to each mode. This is the mean conductivity with them, taking the terms between branches as unchanged, beside that of an isotopically pure crystal.

| T (K) | Large crystal | L = 10 nm | L = 30 nm | L = 100 nm | L = 1,000 nm | No isotopes |
| --- | --- | --- | --- | --- | --- | --- |
| 100 | 5.60 | 1.01 | 1.75 | 2.82 | 4.78 | 5.62 |
| 300 | 1.95 | 0.932 | 1.22 | 1.53 | 1.88 | 1.95 |
| 600 | 1.27 | 0.868 | 1.01 | 1.14 | 1.25 | 1.27 |

#### Convergence

At 300 K, as means over directions in W/(m K):

| Run | Wave vectors | Range of the constants (Å) | As particles | Between branches | Total |
| --- | --- | --- | --- | --- | --- |
| Main | 336 | 5.44 | 1.656 | 0.294 | 1.950 |
| Coarser mesh | 150 | 5.44 | 1.453 | 0.297 | 1.750 |
| Coarser mesh and shorter range | 150 | 4.46 | 1.609 | 0.295 | 1.904 |

The runs' differences give an error bar on the mean at 300 K. Where the finer mesh gives more, what a mesh misses is taken to go as its spacing.

| Source | Arithmetic | Change (W/(m K)) |
| --- | --- | --- |
| Mesh, carried on to an endless one | (1.950 − 1.750)/(∛(336/150) − 1) | 0.648 |
| Range of the constants | 1.904 − 1.750 | 0.154 |

The root of the sum of their squares is 0.666 W/(m K).

A finite mesh misses the longest sound waves, and relaxation times treat collisions that keep the crystal momentum as if they resisted the flow. Both tend to make the value too low, and leaving out four-phonon scattering and defects makes it too high.

### The polymorph's values

At 300 K the mean is 2.0 ± 0.7 W/(m K). That bar is the mean's alone, and covers the mesh and the range of the third-order constants, but those constants weren't tested against DFT for S58. It doesn't cover the harmonic supercell's size, four-phonon scattering, the shift of frequencies with temperature or defects, which may matter more.

At 300 K S58 conducts 2.37, 1.56 and 1.57 W/(m K) along its conventional axes a, b and c. Half of its particle part comes from mean free paths under 27 nm, and grains of 30 nm would bring the mean down to 1.22 W/(m K).

In S58 a coarser mesh changes the value at 300 K by −10%, so it isn't converged to better than that. The potential has no spins, so magnetic order, its heat capacity and its coupling to the lattice are left out. No separate long-range electric term is added to the phonons, so the splitting of longitudinal from transverse optical modes is missing at Γ and rough near it. The values are for a perfect crystal, and assume that the phase survives at each temperature.

The mesh misses the longest sound waves, which its part of the bar doesn't cover. In other structures that left the conductivity too low as a rule, most of all when cold.

## Inelastic neutron scattering of polymorph S58

The phonons here are calculated in the learned interatomic potential that was used for the structure search.

A neutron that creates a phonon loses that phonon's energy, so the scattering at each momentum transfer Q maps the spectrum. For one mode of angular frequency ω and eigenvector e, the strength is |Σ b·exp(−Q·U·Q/2)·(Q·e)/√m|²·(n + 1)·ħ/(2ω). Σ runs over the primitive cell's N atoms, b is the natural element's coherent scattering length in pymatgen's table, U the atom's mean square displacement, m its mass and n the mode's occupation. The dynamical matrix is taken at Q with the atoms' positions in its phases, so e already holds the phase factor through which the atoms interfere. S(Q, E) is the sum of the strengths in an energy bin, averaged over the directions of Q, and divided by N and by the bin's width. Modes under 0.1 THz are left out.

### Polymorph S58

The phonons are the learned potential's, from a supercell of 2760 atoms. In each of 40 shells of Q, 0.25 1/Å thick, 100 vectors were drawn at random. The table gives S(Q, E) in thousandths of fm² per meV and atom, averaged over ranges of Q in 1/Å. Empty rows are skipped. Below the optical modes the scattering comes from few of the vectors, and is the least sure. Warming fills the low modes, but its thermal factor also weakens every one-phonon line, so the warm spectrum can lie under the cold one at high energies.

| Energy (meV) | 20 K, Q 0 to 2 | 20 K, Q 2 to 4 | 20 K, Q 4 to 6 | 20 K, Q 6 to 8 | 20 K, Q 8 to 10 | 300 K, Q 2 to 10 |
| --- | --- | --- | --- | --- | --- | --- |
| 0.0 to 2.1 | 1.0 | 3.3 | 17.3 | 37.1 | 18.5 | 149.2 |
| 2.1 to 4.2 | 1.3 | 15.1 | 43.5 | 78.5 | 129.8 | 358.6 |
| 4.2 to 6.3 | 3.2 | 35.2 | 77.0 | 147.6 | 265.5 | 473.0 |
| 6.3 to 8.4 | 3.4 | 38.9 | 87.0 | 166.8 | 251.2 | 377.3 |
| 8.4 to 10.5 | 2.5 | 27.1 | 65.1 | 129.3 | 202.8 | 243.0 |
| 10.5 to 12.6 | 1.8 | 17.3 | 43.8 | 93.3 | 144.3 | 150.1 |
| 12.6 to 14.8 | 2.4 | 21.8 | 52.6 | 115.2 | 162.6 | 159.3 |
| 14.8 to 16.9 | 1.3 | 15.2 | 34.4 | 74.5 | 100.2 | 93.2 |
| 16.9 to 19.0 | 0.7 | 10.2 | 21.9 | 49.9 | 70.0 | 59.0 |
| 19.0 to 21.1 | 1.2 | 13.6 | 29.9 | 67.3 | 94.2 | 72.2 |
| 21.1 to 23.2 | 0.7 | 7.2 | 16.2 | 33.4 | 48.7 | 34.8 |
| 23.2 to 25.3 | 0.9 | 10.3 | 24.8 | 53.1 | 72.9 | 50.1 |
| 25.3 to 27.4 | 0.7 | 9.5 | 22.4 | 50.3 | 64.8 | 43.1 |
| 27.4 to 29.5 | 0.8 | 8.5 | 19.9 | 42.3 | 55.6 | 34.9 |
| 29.5 to 31.6 | 0.9 | 9.3 | 22.0 | 43.1 | 60.9 | 36.4 |
| 31.6 to 33.7 | 0.5 | 3.9 | 9.1 | 18.8 | 27.0 | 15.4 |
| 33.7 to 35.8 | 1.1 | 11.8 | 31.1 | 57.3 | 80.1 | 45.0 |
| 35.8 to 37.9 | 1.1 | 8.7 | 23.8 | 44.2 | 61.2 | 32.9 |
| 37.9 to 40.0 | 0.8 | 7.5 | 17.6 | 36.0 | 46.7 | 25.3 |
| 40.0 to 42.1 | 0.9 | 5.4 | 12.8 | 23.7 | 34.1 | 17.3 |
| 42.1 to 44.3 | 1.0 | 9.3 | 25.0 | 42.0 | 65.0 | 32.7 |
| 44.3 to 46.4 | 1.2 | 10.5 | 27.7 | 46.4 | 69.8 | 35.7 |
| 46.4 to 48.5 | 0.6 | 6.4 | 16.0 | 26.1 | 41.6 | 20.9 |
| 48.5 to 50.6 | 0.7 | 6.2 | 16.4 | 26.5 | 44.3 | 21.5 |
| 50.6 to 52.7 | 0.2 | 1.1 | 2.9 | 5.2 | 8.8 | 4.1 |
| 52.7 to 54.8 | 0.7 | 5.2 | 13.2 | 24.2 | 36.2 | 17.6 |
| 54.8 to 56.9 | 0.5 | 3.8 | 11.6 | 17.3 | 29.6 | 13.8 |
| 56.9 to 59.0 | 1.6 | 10.4 | 29.2 | 49.8 | 77.6 | 36.8 |
| 59.0 to 61.1 | 1.9 | 12.0 | 33.9 | 57.9 | 89.5 | 42.3 |
| 61.1 to 63.2 | 1.8 | 11.2 | 32.0 | 55.2 | 83.0 | 39.3 |
| 63.2 to 65.3 | 2.1 | 12.8 | 34.5 | 60.5 | 92.2 | 42.8 |
| 65.3 to 67.4 | 1.8 | 10.1 | 27.4 | 50.6 | 75.3 | 34.9 |
| 67.4 to 69.5 | 2.0 | 11.9 | 31.6 | 55.2 | 90.6 | 40.1 |
| 69.5 to 71.7 | 2.3 | 10.7 | 30.0 | 52.0 | 79.2 | 36.3 |
| 71.7 to 73.8 | 2.5 | 10.9 | 28.1 | 47.7 | 77.9 | 34.3 |
| 73.8 to 75.9 | 1.2 | 5.2 | 15.1 | 26.5 | 43.7 | 18.6 |
| 75.9 to 78.0 | 1.1 | 4.8 | 12.5 | 22.2 | 35.8 | 15.3 |
| 78.0 to 80.1 | 0.5 | 2.4 | 5.5 | 10.3 | 14.9 | 6.7 |
| 80.1 to 82.2 | 0.0 | 0.3 | 0.6 | 1.5 | 2.1 | 0.9 |

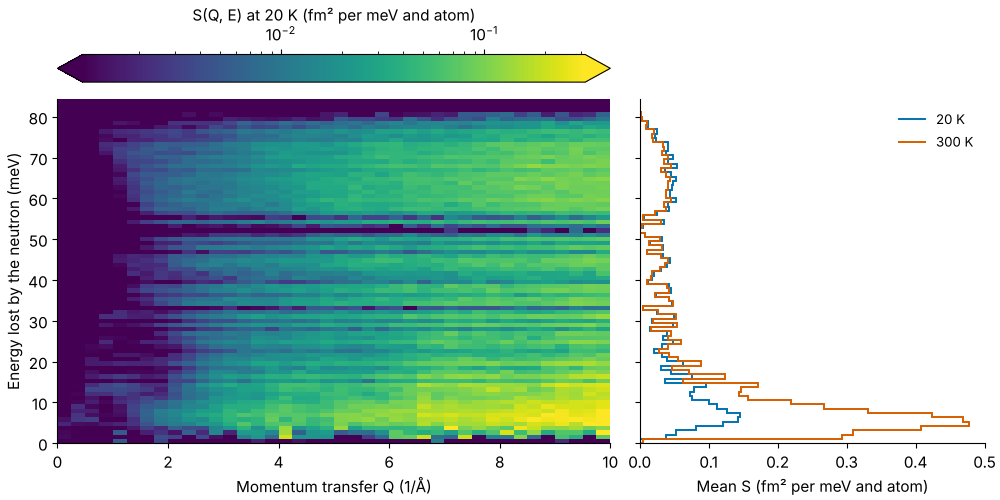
The coherent one-phonon scattering by a powder of S58 at 20 K (left, on a logarithmic scale), and its mean over Q from 2 to 10 1/Å at two temperatures (right). The speckle comes from sampling 100 vectors in each shell of Q.

These are the peaks of the mean spectrum at 20 K. A peak is a bin, 1.05 meV wide, that stands over three combined standard errors above the dip between it and any higher one. The search starts after the first bin that lies wholly above 0.1 THz, and at most the ten highest are listed.

| Energy (meV) | THz | S (fm² per meV and atom) | Standard error of S over ten batches of directions |
| --- | --- | --- | --- |
| 6.8 | 1.66 | 0.1451 | ±0.0043 |
| 14.2 | 3.44 | 0.0968 | ±0.0031 |
| 16.3 | 3.95 | 0.0752 | ±0.0020 |
| 19.5 | 4.71 | 0.0625 | ±0.0010 |
| 24.8 | 5.99 | 0.0487 | ±0.0007 |
| 29.0 | 7.01 | 0.0488 | ±0.0009 |
| 31.1 | 7.52 | 0.0496 | ±0.0014 |
| 59.5 | 14.40 | 0.0526 | ±0.0009 |
| 64.8 | 15.67 | 0.0522 | ±0.0010 |
| 68.0 | 16.43 | 0.0536 | ±0.0007 |

### Limits

The bars cover the sampling alone. Incoherent scattering, absorption, scattering by several phonons and the modes' widths are left out, as is which Q and E an instrument can reach. No separate long-range electric term is added to the phonons, so the splitting of longitudinal from transverse optical modes is missing at Γ and rough near it. Neutrons are strongly absorbed by natural Ir, and that absorption is left out. The potential has no spins, and magnetic scattering is left out.

## Powder patterns and thermal motion of polymorph S58

DFT here is VASP in r²SCAN+rVV10.

The phonons here are calculated in the learned interatomic potential that was used for the structure search.

A powder pattern is how a laboratory would recognise the phase. The lines' places follow from the cell by Bragg's law, λ = 2d sin θ, and their strengths from the structure factor F = Σ f·exp(−2π² g·U·g)·exp(2πi g·r), summed over the atoms. Here g is the reciprocal vector of length 1/d, r an atom's place, U its tensor of mean square displacements, and f its scattering strength. For X-rays f starts at the atomic number and falls with sin θ/λ, and for neutrons it's a fixed length, which doesn't grow with the atomic number. Both come from standard tables for neutral, natural atoms. The wavelength is set to λ = 1.5406 Å (copper Kα₁) throughout.

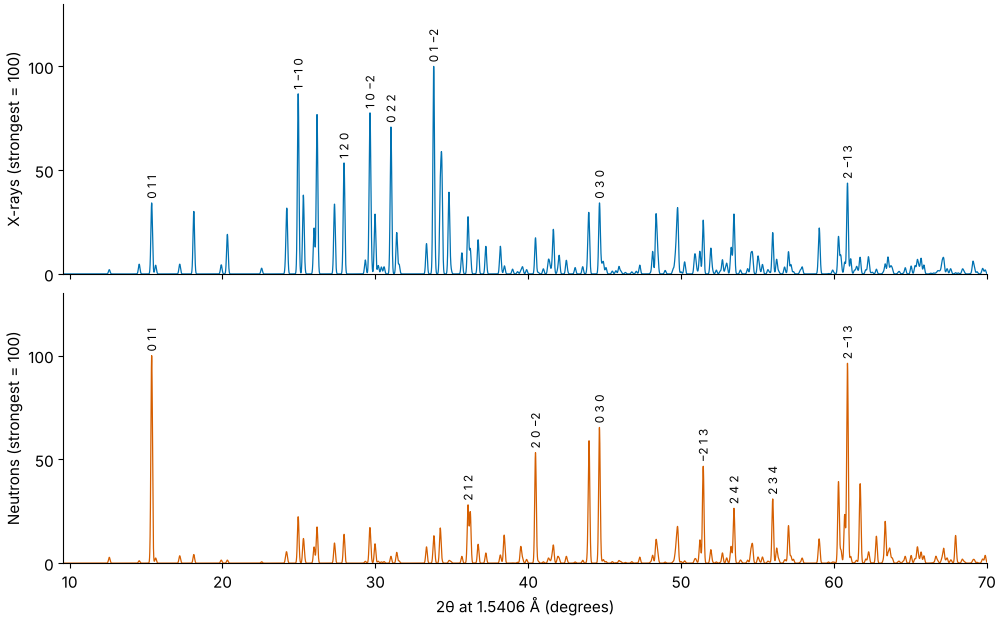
The calculated powder pattern of S58, for X-rays (top) and neutrons (bottom). Lines are given a full width of 0.12°, and some strong peaks are labelled, in the conventional cell of S58, by the reflection that adds the most at their top.

### Polymorph S58

DFT's static cell, in P1, has a = 6.088, b = 7.037 and c = 7.592 Å, with α = 67.3°, β = 82.5° and γ = 68.0°. The thermal strain comes from the learned potential's phonons in twelve strained cells. To first order it is the elastic compliance times Σ E·γ/V, where E is a mode's energy with its zero-point part, γ its Grüneisen tensor and V the volume. At 300 K that gives 0.26%, 0.08% and 0.22% along a, b and c. The cell then has a = 6.104, b = 7.042 and c = 7.609 Å, with α = 67.4°, β = 82.8° and γ = 68.2°, which is 0.8% larger in volume. The fractional coordinates are left as DFT's.

#### Thermal motion

An atom of mass m has U = Σ E·e·e*/(m·ω²), averaged over the mesh's wave vectors and summed over the branches, where E is a mode's energy with its zero-point part and e the atom's part of its eigenvector. These come from the learned potential's harmonic phonons, on a mesh of 10×10×8. A finite mesh misses a little of the longest waves' motion. At 300 K the distinct sites have the following, in Å², with B = 8π²U for the mean.

| Element and Wyckoff letter | x | y | z | Least U | Middle | Greatest | Mean U | B |
| --- | --- | --- | --- | --- | --- | --- | --- | --- |
| O a | 0.2428 | 0.9820 | 0.6908 | 0.0059 | 0.0066 | 0.0124 | 0.0083 | 0.65 |
| O a | 0.2951 | 0.0222 | 0.2986 | 0.0062 | 0.0072 | 0.0114 | 0.0083 | 0.65 |
| O a | 0.4661 | 0.3342 | 0.9939 | 0.0059 | 0.0061 | 0.0116 | 0.0078 | 0.62 |
| O a | 0.1372 | 0.6122 | 0.6748 | 0.0061 | 0.0064 | 0.0145 | 0.0090 | 0.71 |
| O a | 0.3924 | 0.3312 | 0.3517 | 0.0054 | 0.0060 | 0.0080 | 0.0065 | 0.51 |
| O a | 0.0721 | 0.6664 | 0.0043 | 0.0059 | 0.0061 | 0.0082 | 0.0067 | 0.53 |
| O a | 0.9726 | 0.3294 | 0.9998 | 0.0056 | 0.0061 | 0.0081 | 0.0066 | 0.52 |
| O a | 0.6117 | 0.6614 | 0.6517 | 0.0054 | 0.0062 | 0.0080 | 0.0065 | 0.52 |
| O a | 0.8763 | 0.3770 | 0.3342 | 0.0063 | 0.0067 | 0.0134 | 0.0088 | 0.70 |
| O a | 0.5728 | 0.6539 | 0.0069 | 0.0052 | 0.0063 | 0.0087 | 0.0067 | 0.53 |
| O a | 0.6964 | 0.9731 | 0.6979 | 0.0057 | 0.0063 | 0.0121 | 0.0080 | 0.63 |
| O a | 0.7559 | 0.0163 | 0.3173 | 0.0054 | 0.0061 | 0.0157 | 0.0091 | 0.72 |
| Ga a | 0.3388 | 0.6538 | 0.8266 | 0.0042 | 0.0050 | 0.0081 | 0.0057 | 0.45 |
| Ga a | 0.1585 | 0.3587 | 0.1826 | 0.0044 | 0.0056 | 0.0081 | 0.0060 | 0.47 |
| Ir a | 0.6804 | 0.3298 | 0.1759 | 0.0033 | 0.0035 | 0.0069 | 0.0046 | 0.36 |
| Ir a | 0.4953 | 0.9954 | 0.4984 | 0.0029 | 0.0040 | 0.0065 | 0.0044 | 0.35 |
| Ir a | 0.8504 | 0.6541 | 0.8307 | 0.0032 | 0.0037 | 0.0063 | 0.0044 | 0.35 |
| Pb a | 0.3920 | 0.0479 | 0.9583 | 0.0086 | 0.0105 | 0.0132 | 0.0108 | 0.85 |
| Pb a | 0.8571 | 0.2539 | 0.6547 | 0.0075 | 0.0078 | 0.0088 | 0.0080 | 0.63 |
| Pb a | 0.1362 | 0.7472 | 0.3508 | 0.0070 | 0.0075 | 0.0091 | 0.0079 | 0.62 |

| T (K) | Mean U of O | Mean U of Ga | Mean U of Ir | Mean U of Pb |
| --- | --- | --- | --- | --- |
| 0 | 0.0030 | 0.0014 | 0.0007 | 0.0012 |
| 100 | 0.0040 | 0.0024 | 0.0017 | 0.0031 |
| 200 | 0.0057 | 0.0041 | 0.0030 | 0.0060 |
| 300 | 0.0077 | 0.0059 | 0.0045 | 0.0089 |
| 400 | 0.0098 | 0.0077 | 0.0059 | 0.0118 |
| 600 | 0.0142 | 0.0115 | 0.0089 | 0.0177 |
| 900 | 0.0210 | 0.0171 | 0.0132 | 0.0265 |

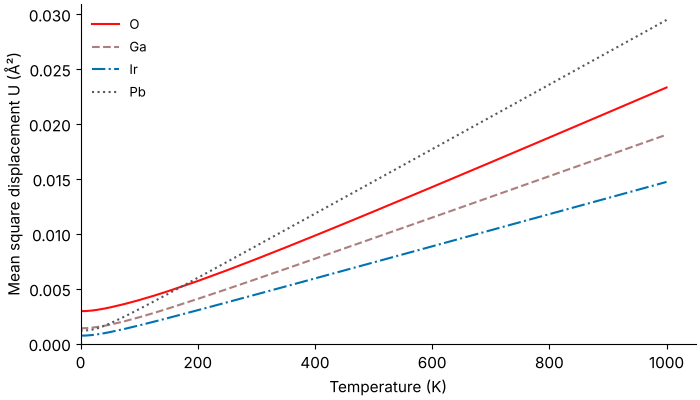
The harmonic mean square displacement along one direction in S58, averaged over directions and over each element's atoms. What remains at 0 K is zero-point motion.

#### The strongest X-ray line, worked through

For 1 −1 0, d = 3.5656 Å, so 2θ = 24.95° and sin θ/λ = 0.1402 per Å. Each element's sum is over its atoms in the calculated cell of 20, and holds their phases and thermal factors.

| Element | f (electrons) | Sum, real part | Imaginary part |
| --- | --- | --- | --- |
| O | 6.63 | −0.436 | −0.059 |
| Ga | 27.14 | −0.088 | −1.851 |
| Ir | 69.88 | −1.251 | 1.739 |
| Pb | 74.45 | −2.090 | 0.854 |

Adding f times each sum gives |F| = 282.4 electrons. The line's strength is |F|² times the number of equivalent reflections, 2, times the Lorentz and polarisation factor (1 + cos²2θ)/(sin²θ·cos θ) = 40.0. Neutrons have the same form without the factor 1 + cos²2θ.

#### Lines

From 2θ = 3.1° to 70°, 196 distinct reflections reach 1% of the strongest for X-rays or for neutrons. These are the 150 strongest. Reflections that overlap are listed apart.

| h k l | d (Å) | 2θ (°) | Equivalents | X-ray F (electrons) | X-ray strength (strongest = 100) | Neutron F (fm) | Neutron strength (strongest = 100) |
| --- | --- | --- | --- | --- | --- | --- | --- |
| 0 0 1 | 7.0222 | 12.60 | 2 | 21.5 | 2.4 | 6.9 | 2.8 |
| 0 1 0 | 6.0825 | 14.55 | 2 | 37.6 | 5.4 | 5.1 | 1.2 |
| 0 1 1 | 5.7610 | 15.37 | 2 | 107.4 | 39.4 | 50.4 | 100.0 |
| 1 0 0 | 5.6661 | 15.63 | 2 | 38.3 | 4.8 | 8.1 | 2.5 |
| 1 1 0 | 5.1505 | 17.20 | 2 | 44.8 | 5.4 | 10.6 | 3.6 |
| 1 1 1 | 4.8907 | 18.12 | 2 | 119.3 | 34.7 | 12.1 | 4.2 |
| 1 0 −1 | 4.4536 | 19.92 | 2 | 50.2 | 5.1 | 7.9 | 1.5 |
| 1 0 1 | 4.3669 | 20.32 | 2 | 106.8 | 21.9 | 8.0 | 1.5 |
| 0 1 −1 | 3.9379 | 22.56 | 2 | 45.3 | 3.2 | 6.0 | 0.7 |
| 0 1 2 | 3.6813 | 24.16 | 2 | 76.2 | 7.8 | 14.1 | 3.2 |
| 1 1 −1 | 3.6725 | 24.22 | 2 | 155.2 | 32.2 | 14.3 | 3.3 |
| 1 −1 0 | 3.5656 | 24.95 | 2 | 282.4 | 100.0 | 38.2 | 22.4 |
| −1 1 1 | 3.5191 | 25.29 | 2 | 185.0 | 41.7 | 26.2 | 10.2 |
| 0 0 2 | 3.5111 | 25.35 | 2 | 55.2 | 3.7 | 14.0 | 2.9 |
| 1 2 1 | 3.4252 | 25.99 | 2 | 148.6 | 25.4 | 23.4 | 7.8 |
| 1 1 2 | 3.4005 | 26.19 | 2 | 279.3 | 88.4 | 35.3 | 17.4 |
| 0 2 1 | 3.2609 | 27.33 | 2 | 193.5 | 38.8 | 27.5 | 9.7 |
| 1 2 0 | 3.1894 | 27.95 | 2 | 250.0 | 61.6 | 33.6 | 13.9 |
| 0 2 0 | 3.0412 | 29.34 | 2 | 93.3 | 7.7 | 8.8 | 0.9 |
| 1 0 −2 | 3.0118 | 29.64 | 2 | 291.9 | 74.2 | 36.8 | 14.9 |
| 2 1 0 | 3.0061 | 29.69 | 2 | 171.7 | 25.6 | 18.6 | 3.8 |
| 1 2 2 | 2.9784 | 29.98 | 2 | 197.7 | 33.2 | 29.4 | 9.3 |
| 1 0 2 | 2.9580 | 30.19 | 2 | 74.8 | 4.7 | 9.3 | 0.9 |
| 2 1 1 | 2.9388 | 30.39 | 2 | 68.2 | 3.8 | 7.5 | 0.6 |
| 1 −1 1 | 2.9219 | 30.57 | 2 | 69.6 | 4.0 | 8.4 | 0.7 |
| 0 2 2 | 2.8805 | 31.02 | 2 | 321.4 | 81.5 | 18.0 | 3.3 |
| −1 1 2 | 2.8467 | 31.40 | 2 | 172.5 | 22.9 | 22.9 | 5.2 |
| 2 0 0 | 2.8330 | 31.55 | 2 | 82.9 | 5.2 | 10.5 | 1.1 |
| 2 2 1 | 2.6848 | 33.35 | 2 | 157.8 | 16.8 | 29.8 | 7.8 |
| 0 1 −2 | 2.6490 | 33.81 | 2 | 383.0 | 96.1 | 28.8 | 7.2 |
| 2 0 −1 | 2.6458 | 33.85 | 2 | 197.3 | 25.4 | 29.0 | 7.2 |
| 2 1 −1 | 2.6162 | 34.25 | 2 | 258.9 | 42.7 | 44.6 | 16.8 |
| 2 0 1 | 2.6091 | 34.34 | 2 | 303.2 | 58.2 | 11.4 | 1.1 |
| 2 2 0 | 2.5752 | 34.81 | 2 | 255.6 | 40.2 | 9.9 | 0.8 |
| 1 1 −2 | 2.5721 | 34.85 | 2 | 106.3 | 6.9 | 8.5 | 0.6 |
| 1 2 −1 | 2.5655 | 34.95 | 2 | 61.2 | 2.3 | 9.7 | 0.8 |
| 0 1 3 | 2.5157 | 35.66 | 2 | 141.7 | 11.7 | 20.4 | 3.3 |
| 2 1 2 | 2.4886 | 36.06 | 2 | 235.6 | 31.6 | 60.2 | 27.7 |
| 0 2 −1 | 2.4788 | 36.21 | 2 | 155.8 | 13.7 | 56.7 | 24.4 |
| 2 2 2 | 2.4453 | 36.72 | 2 | 186.2 | 19.0 | 35.0 | 9.1 |
| 1 1 3 | 2.4133 | 37.23 | 2 | 169.8 | 15.3 | 26.0 | 4.9 |
| 1 −2 0 | 2.3555 | 38.18 | 2 | 171.3 | 14.7 | 23.5 | 3.8 |
| 0 0 3 | 2.3407 | 38.43 | 2 | 47.6 | 1.1 | 43.4 | 12.8 |
| 1 3 1 | 2.3394 | 38.45 | 2 | 83.5 | 3.4 | 10.4 | 0.7 |
| 0 2 3 | 2.3090 | 38.98 | 2 | 74.4 | 2.7 | 3.9 | 0.1 |
| 2 −1 0 | 2.2787 | 39.52 | 2 | 57.5 | 1.5 | 34.8 | 7.9 |
| −2 1 1 | 2.2724 | 39.63 | 2 | 89.8 | 3.7 | 18.3 | 2.2 |
| 1 −1 2 | 2.2579 | 39.90 | 2 | 72.5 | 2.4 | 16.7 | 1.8 |
| 2 0 −2 | 2.2268 | 40.48 | 2 | 213.3 | 20.1 | 92.6 | 53.2 |
| −1 1 3 | 2.2000 | 40.99 | 2 | 81.4 | 2.8 | 10.3 | 0.6 |
| 2 0 2 | 2.1835 | 41.32 | 2 | 127.5 | 6.8 | 19.3 | 2.2 |
| 1 0 −3 | 2.1789 | 41.41 | 2 | 108.8 | 5.0 | 13.2 | 1.0 |
| 0 3 1 | 2.1718 | 41.55 | 2 | 85.3 | 3.0 | 20.5 | 2.5 |
| 1 3 0 | 2.1669 | 41.65 | 2 | 242.1 | 24.3 | 37.6 | 8.3 |
| 2 3 1 | 2.1530 | 41.93 | 2 | 67.3 | 1.8 | 22.2 | 2.9 |
| 1 0 3 | 2.1482 | 42.03 | 2 | 157.4 | 10.0 | 18.6 | 2.0 |
| 0 3 2 | 2.1257 | 42.49 | 2 | 136.6 | 7.4 | 23.6 | 3.2 |
| 2 3 2 | 2.0986 | 43.07 | 2 | 95.9 | 3.5 | 10.2 | 0.6 |
| 2 −1 1 | 2.0759 | 43.56 | 2 | 103.6 | 4.0 | 15.8 | 1.4 |
| −2 1 2 | 2.0615 | 43.88 | 2 | 89.5 | 2.9 | 17.0 | 1.6 |
| 1 −2 1 | 2.0590 | 43.94 | 2 | 206.2 | 15.6 | 27.2 | 4.0 |
| 2 2 3 | 2.0572 | 43.98 | 2 | 236.1 | 20.4 | 102.0 | 55.8 |
| 0 3 0 | 2.0275 | 44.66 | 2 | 319.7 | 36.2 | 111.3 | 64.7 |
| 1 3 3 | 2.0248 | 44.72 | 2 | 134.5 | 6.4 | 16.2 | 1.4 |
| 2 3 0 | 2.0204 | 44.82 | 2 | 103.1 | 3.7 | 8.1 | 0.3 |
| 3 1 0 | 2.0165 | 44.91 | 2 | 127.2 | 5.6 | 15.3 | 1.2 |
| 2 1 3 | 2.0092 | 45.09 | 2 | 100.9 | 3.5 | 12.3 | 0.8 |
| −1 2 3 | 1.9740 | 45.94 | 2 | 111.3 | 4.1 | 15.8 | 1.2 |
| 0 3 3 | 1.9203 | 47.30 | 2 | 125.5 | 4.9 | 24.7 | 2.9 |
| 3 0 0 | 1.8887 | 48.14 | 2 | 149.5 | 6.7 | 19.7 | 1.8 |
| 3 1 −1 | 1.8887 | 48.14 | 2 | 139.5 | 5.8 | 20.8 | 2.0 |
| 0 1 4 | 1.8805 | 48.36 | 2 | 327.5 | 31.7 | 48.2 | 10.6 |
| 1 3 −1 | 1.8772 | 48.45 | 2 | 131.8 | 5.1 | 24.8 | 2.8 |
| 3 2 2 | 1.8764 | 48.48 | 2 | 149.4 | 6.6 | 23.5 | 2.5 |
| 0 2 4 | 1.8407 | 49.48 | 2 | 98.1 | 2.7 | 12.1 | 0.6 |
| 2 2 −2 | 1.8362 | 49.61 | 2 | 151.2 | 6.4 | 26.3 | 3.0 |
| 3 0 −1 | 1.8331 | 49.70 | 2 | 213.9 | 12.7 | 38.9 | 6.6 |
| −2 2 1 | 1.8302 | 49.78 | 2 | 335.1 | 31.1 | 59.1 | 15.2 |
| −1 3 1 | 1.8149 | 50.23 | 2 | 97.4 | 2.6 | 8.6 | 0.3 |
| 3 0 1 | 1.8147 | 50.23 | 2 | 123.5 | 4.1 | 13.5 | 0.8 |
| 3 3 1 | 1.7930 | 50.89 | 2 | 181.3 | 8.6 | 18.8 | 1.5 |
| −1 3 2 | 1.7906 | 50.96 | 2 | 131.5 | 4.5 | 13.3 | 0.7 |
| 2 3 −1 | 1.7824 | 51.21 | 2 | 119.9 | 3.7 | 12.4 | 0.6 |
| 0 3 −1 | 1.7815 | 51.24 | 2 | 174.3 | 7.9 | 49.6 | 10.2 |
| 3 2 −1 | 1.7756 | 51.42 | 2 | 93.7 | 2.3 | 10.1 | 0.4 |
| −2 1 3 | 1.7747 | 51.45 | 2 | 329.7 | 27.9 | 106.2 | 46.3 |
| −2 2 2 | 1.7596 | 51.92 | 2 | 148.1 | 5.5 | 26.8 | 2.9 |
| 3 3 2 | 1.7585 | 51.96 | 2 | 193.1 | 9.4 | 31.1 | 3.9 |
| 1 4 2 | 1.7477 | 52.31 | 2 | 92.9 | 2.1 | 11.9 | 0.6 |
| 1 −2 2 | 1.7353 | 52.71 | 2 | 180.1 | 7.9 | 35.3 | 4.9 |
| 1 4 1 | 1.7296 | 52.89 | 2 | 99.1 | 2.4 | 1.8 | 0.0 |
| 1 3 4 | 1.7269 | 52.98 | 2 | 143.2 | 4.9 | 25.2 | 2.5 |
| 2 1 −3 | 1.7184 | 53.26 | 2 | 216.7 | 11.1 | 44.1 | 7.6 |
| 3 3 0 | 1.7168 | 53.32 | 2 | 150.8 | 5.4 | 14.9 | 0.9 |
| 2 4 2 | 1.7126 | 53.46 | 2 | 375.3 | 33.1 | 82.7 | 26.4 |
| 2 2 4 | 1.7003 | 53.88 | 2 | 96.3 | 2.1 | 18.8 | 1.3 |
| 1 0 −4 | 1.6865 | 54.35 | 2 | 114.0 | 2.9 | 19.7 | 1.5 |
| 3 2 3 | 1.6805 | 54.57 | 2 | 210.1 | 9.9 | 38.9 | 5.7 |
| 3 1 −2 | 1.6776 | 54.67 | 2 | 208.5 | 9.7 | 44.0 | 7.2 |
| 1 0 4 | 1.6675 | 55.03 | 2 | 204.3 | 9.2 | 27.4 | 2.8 |
| −1 3 3 | 1.6650 | 55.12 | 2 | 119.1 | 3.1 | 13.9 | 0.7 |
| −1 2 4 | 1.6592 | 55.32 | 2 | 155.9 | 5.3 | 28.4 | 3.0 |
| 3 0 2 | 1.6495 | 55.68 | 2 | 104.0 | 2.3 | 15.9 | 0.9 |
| 2 3 4 | 1.6409 | 55.99 | 2 | 324.3 | 22.3 | 92.4 | 30.6 |
| 2 1 4 | 1.6341 | 56.25 | 2 | 195.7 | 8.0 | 44.5 | 7.0 |
| 1 2 −3 | 1.6204 | 56.77 | 2 | 134.4 | 3.7 | 18.0 | 1.1 |
| 0 4 1 | 1.6137 | 57.03 | 2 | 246.3 | 12.3 | 72.0 | 18.0 |
| 3 1 3 | 1.6096 | 57.18 | 2 | 159.1 | 5.1 | 31.3 | 3.4 |
| 1 3 −2 | 1.5908 | 57.92 | 2 | 139.7 | 3.8 | 26.7 | 2.4 |
| 1 −3 1 | 1.5643 | 59.00 | 2 | 107.6 | 2.2 | 29.7 | 2.9 |
| 0 4 3 | 1.5639 | 59.01 | 2 | 214.5 | 8.6 | 34.5 | 3.9 |
| 3 −1 1 | 1.5631 | 59.05 | 2 | 243.6 | 11.1 | 31.4 | 3.3 |
| 3 2 −2 | 1.5630 | 59.05 | 2 | 138.0 | 3.6 | 24.9 | 2.1 |
| 0 1 −4 | 1.5426 | 59.91 | 2 | 108.2 | 2.1 | 12.4 | 0.5 |
| 2 3 −2 | 1.5337 | 60.30 | 2 | 339.1 | 20.6 | 110.7 | 39.2 |
| 1 1 −4 | 1.5306 | 60.43 | 2 | 210.6 | 7.9 | 31.9 | 3.2 |
| 0 3 −2 | 1.5295 | 60.48 | 2 | 134.0 | 3.2 | 34.3 | 3.7 |
| 2 2 −3 | 1.5244 | 60.70 | 2 | 192.3 | 6.5 | 85.7 | 23.3 |
| 4 2 1 | 1.5204 | 60.88 | 2 | 365.5 | 23.4 | 121.6 | 46.6 |
| 2 −1 3 | 1.5202 | 60.89 | 2 | 380.6 | 25.4 | 125.4 | 49.5 |
| 1 4 4 | 1.5156 | 61.10 | 2 | 220.2 | 8.4 | 32.0 | 3.2 |
| −2 1 4 | 1.5071 | 61.48 | 2 | 138.8 | 3.3 | 20.9 | 1.4 |
| 0 2 5 | 1.5019 | 61.71 | 2 | 169.4 | 4.9 | 82.7 | 21.1 |
| 4 1 0 | 1.5016 | 61.72 | 2 | 142.9 | 3.5 | 73.0 | 16.4 |
| 0 1 5 | 1.4938 | 62.08 | 2 | 116.5 | 2.3 | 25.3 | 2.0 |
| −1 3 4 | 1.4905 | 62.24 | 2 | 199.4 | 6.6 | 30.6 | 2.9 |
| 2 4 4 | 1.4892 | 62.30 | 2 | 125.8 | 2.6 | 29.6 | 2.7 |
| 2 0 4 | 1.4790 | 62.77 | 2 | 123.5 | 2.5 | 63.5 | 12.2 |
| 3 2 4 | 1.4669 | 63.35 | 2 | 116.2 | 2.2 | 20.4 | 1.2 |
| −2 3 2 | 1.4669 | 63.35 | 2 | 144.4 | 3.3 | 79.5 | 18.8 |
| 3 4 0 | 1.4633 | 63.53 | 2 | 216.7 | 7.5 | 33.3 | 3.3 |
| 2 −2 2 | 1.4610 | 63.64 | 2 | 52.0 | 0.4 | 35.9 | 3.8 |
| 3 1 −3 | 1.4573 | 63.82 | 2 | 126.6 | 2.5 | 27.3 | 2.2 |
| 0 4 4 | 1.4403 | 64.67 | 2 | 142.0 | 3.1 | 22.1 | 1.4 |
| −1 4 2 | 1.4327 | 65.05 | 2 | 170.1 | 4.4 | 35.9 | 3.7 |
| −3 1 3 | 1.4276 | 65.31 | 2 | 123.4 | 2.3 | 17.1 | 0.8 |
| 0 3 5 | 1.4248 | 65.45 | 2 | 215.4 | 6.9 | 49.5 | 7.0 |
| −2 2 4 | 1.4234 | 65.53 | 2 | 120.7 | 2.2 | 19.9 | 1.1 |
| 2 1 −4 | 1.4203 | 65.69 | 2 | 166.6 | 4.1 | 30.5 | 2.6 |
| −1 4 1 | 1.4198 | 65.72 | 2 | 136.8 | 2.8 | 28.9 | 2.3 |
| 4 0 0 | 1.4165 | 65.88 | 2 | 175.5 | 4.5 | 34.7 | 3.4 |
| 2 5 2 | 1.4018 | 66.67 | 2 | 56.8 | 0.5 | 34.1 | 3.2 |
| 4 0 −1 | 1.3940 | 67.09 | 2 | 195.2 | 5.4 | 25.3 | 1.8 |
| 1 5 2 | 1.3923 | 67.18 | 2 | 232.8 | 7.7 | 49.6 | 6.7 |
| −1 4 3 | 1.3882 | 67.40 | 2 | 142.0 | 2.8 | 29.6 | 2.4 |
| 2 5 3 | 1.3783 | 67.96 | 2 | 68.9 | 0.7 | 70.4 | 13.3 |
| 2 1 5 | 1.3585 | 69.09 | 2 | 197.3 | 5.2 | 18.9 | 0.9 |
| 1 0 5 | 1.3568 | 69.18 | 2 | 152.8 | 3.1 | 23.1 | 1.4 |
| 4 1 −2 | 1.3473 | 69.74 | 2 | 136.1 | 2.4 | 23.9 | 1.5 |
| 3 4 −1 | 1.3447 | 69.89 | 2 | 130.1 | 2.2 | 37.9 | 3.7 |

### Limits

Texture, absorption, anomalous scattering and diffuse scattering are left out. The neutron pattern is the nuclei's alone, with no magnetic lines. Neutrons are strongly absorbed by natural Ir, and that absorption is left out. No separate long-range electric term is added to the phonons, so the splitting of longitudinal from transverse optical modes is missing at Γ and rough near it.

## Local structure and the atoms' vibrations of polymorph S58

The phonons here are calculated in the learned interatomic potential that was used for the structure search.

Total scattering and X-ray absorption fine structure see distances between atoms, blurred by vibration. Neighbours tend to move together, so the blur is less than their separate motions would give. For two atoms joined by the unit vector d, the mean square relative displacement is σ² = d·U₁·d + d·U₂·d − 2⟨(d·u₁)(d·u₂)⟩, where U is an atom's own mean square displacement and the last term is summed over all the phonons with their phases.

### Polymorph S58

The phonons are the learned potential's, from a supercell of 2760 atoms and a mesh of 10×10×8 wave vectors. Distances are those of its static structure, with no thermal expansion.

#### Near contacts

Each row is a set of contacts that symmetry makes equal, in the first shell of its two elements. Two elements are listed if their shortest distance is within 1.25 times the larger of their nearest-neighbour distances. A shell ends at the widest gap in their distances that begins within 1.35 times the shortest. σ² is in Å². The last column is the share of the two atoms' separate motion at 300 K that their moving together removes.

| Pair | Length (Å) | In the primitive cell | σ² at 20 K | σ² at 100 K | σ² at 200 K | σ² at 300 K | σ² at 450 K | σ² at 600 K | Correlation |
| --- | --- | --- | --- | --- | --- | --- | --- | --- | --- |
| Ga–O | 1.921 | 1 | 0.0027 | 0.0028 | 0.0031 | 0.0036 | 0.0047 | 0.0059 | 73% |
| Ga–O | 1.941 | 1 | 0.0028 | 0.0028 | 0.0032 | 0.0037 | 0.0048 | 0.0061 | 66% |
| Ga–O | 1.946 | 1 | 0.0029 | 0.0029 | 0.0033 | 0.0039 | 0.0051 | 0.0065 | 69% |
| Ga–O | 1.954 | 1 | 0.0029 | 0.0030 | 0.0034 | 0.0041 | 0.0053 | 0.0067 | 67% |
| Ga–O | 1.964 | 1 | 0.0029 | 0.0030 | 0.0034 | 0.0040 | 0.0053 | 0.0066 | 67% |
| Ga–O | 1.984 | 1 | 0.0031 | 0.0032 | 0.0037 | 0.0045 | 0.0060 | 0.0076 | 63% |
| Ga–O | 1.998 | 1 | 0.0032 | 0.0033 | 0.0040 | 0.0049 | 0.0066 | 0.0084 | 58% |
| Ga–O | 2.008 | 1 | 0.0034 | 0.0036 | 0.0044 | 0.0055 | 0.0074 | 0.0095 | 58% |
| Ga–O | 2.017 | 1 | 0.0033 | 0.0034 | 0.0040 | 0.0050 | 0.0067 | 0.0086 | 59% |
| Ga–O | 2.041 | 1 | 0.0038 | 0.0041 | 0.0052 | 0.0068 | 0.0093 | 0.0121 | 51% |
| Ga–O | 2.093 | 1 | 0.0040 | 0.0044 | 0.0057 | 0.0074 | 0.0104 | 0.0134 | 42% |
| Ga–O | 2.172 | 1 | 0.0056 | 0.0070 | 0.0104 | 0.0145 | 0.0209 | 0.0275 | 17% |
| Ir–O | 1.950 | 1 | 0.0020 | 0.0020 | 0.0022 | 0.0024 | 0.0030 | 0.0036 | 76% |
| Ir–O | 1.970 | 1 | 0.0021 | 0.0022 | 0.0023 | 0.0027 | 0.0033 | 0.0041 | 75% |
| Ir–O | 1.975 | 1 | 0.0021 | 0.0021 | 0.0023 | 0.0026 | 0.0032 | 0.0040 | 77% |
| Ir–O | 1.980 | 1 | 0.0022 | 0.0022 | 0.0024 | 0.0028 | 0.0035 | 0.0043 | 75% |
| Ir–O | 1.984 | 1 | 0.0022 | 0.0022 | 0.0024 | 0.0028 | 0.0035 | 0.0043 | 74% |
| Ir–O | 1.985 | 1 | 0.0022 | 0.0022 | 0.0024 | 0.0027 | 0.0034 | 0.0042 | 75% |
| Ir–O | 1.991 | 1 | 0.0022 | 0.0022 | 0.0024 | 0.0027 | 0.0034 | 0.0043 | 77% |
| Ir–O | 2.002 | 1 | 0.0021 | 0.0022 | 0.0023 | 0.0027 | 0.0033 | 0.0041 | 75% |
| Ir–O | 2.004 | 1 | 0.0023 | 0.0023 | 0.0026 | 0.0030 | 0.0038 | 0.0047 | 74% |
| Ir–O | 2.014 | 1 | 0.0022 | 0.0022 | 0.0024 | 0.0027 | 0.0034 | 0.0042 | 75% |
| Ir–O | 2.023 | 1 | 0.0022 | 0.0022 | 0.0024 | 0.0028 | 0.0035 | 0.0044 | 71% |
| Ir–O | 2.027 | 1 | 0.0022 | 0.0023 | 0.0024 | 0.0028 | 0.0035 | 0.0043 | 73% |
| Ir–O | 2.032 | 1 | 0.0022 | 0.0022 | 0.0023 | 0.0027 | 0.0033 | 0.0041 | 74% |
| Ir–O | 2.044 | 1 | 0.0022 | 0.0022 | 0.0023 | 0.0026 | 0.0033 | 0.0041 | 72% |
| Ir–O | 2.050 | 1 | 0.0023 | 0.0023 | 0.0024 | 0.0028 | 0.0035 | 0.0043 | 74% |
| Ir–O | 2.051 | 1 | 0.0022 | 0.0022 | 0.0024 | 0.0027 | 0.0034 | 0.0042 | 72% |
| Ir–O | 2.072 | 1 | 0.0024 | 0.0024 | 0.0026 | 0.0030 | 0.0038 | 0.0048 | 71% |
| Ir–O | 2.073 | 1 | 0.0024 | 0.0024 | 0.0026 | 0.0030 | 0.0038 | 0.0048 | 72% |
| Pb–O | 2.213 | 1 | 0.0025 | 0.0027 | 0.0034 | 0.0042 | 0.0056 | 0.0072 | 70% |
| Pb–O | 2.233 | 1 | 0.0026 | 0.0029 | 0.0036 | 0.0045 | 0.0061 | 0.0078 | 67% |
| Pb–O | 2.304 | 1 | 0.0028 | 0.0034 | 0.0046 | 0.0060 | 0.0083 | 0.0107 | 58% |
| Pb–O | 2.323 | 1 | 0.0030 | 0.0035 | 0.0047 | 0.0061 | 0.0085 | 0.0110 | 61% |
| Pb–O | 2.325 | 1 | 0.0030 | 0.0036 | 0.0049 | 0.0065 | 0.0091 | 0.0118 | 57% |
| Pb–O | 2.341 | 1 | 0.0031 | 0.0040 | 0.0057 | 0.0076 | 0.0108 | 0.0141 | 52% |
| Pb–O | 2.364 | 1 | 0.0030 | 0.0035 | 0.0048 | 0.0063 | 0.0088 | 0.0114 | 56% |
| Pb–O | 2.455 | 1 | 0.0034 | 0.0045 | 0.0067 | 0.0092 | 0.0131 | 0.0172 | 46% |
| Pb–O | 2.539 | 1 | 0.0048 | 0.0070 | 0.0112 | 0.0158 | 0.0230 | 0.0303 | 22% |
| Pb–O | 2.560 | 1 | 0.0050 | 0.0070 | 0.0109 | 0.0154 | 0.0223 | 0.0294 | 31% |
| Pb–O | 2.575 | 1 | 0.0051 | 0.0070 | 0.0109 | 0.0154 | 0.0224 | 0.0295 | 34% |
| Pb–O | 2.681 | 1 | 0.0041 | 0.0066 | 0.0108 | 0.0152 | 0.0222 | 0.0292 | 19% |
| Pb–O | 2.762 | 1 | 0.0037 | 0.0057 | 0.0090 | 0.0126 | 0.0182 | 0.0239 | 20% |
| Pb–O | 2.805 | 1 | 0.0036 | 0.0052 | 0.0081 | 0.0113 | 0.0163 | 0.0214 | 23% |

Where a shell is narrow, a measurement sees its thermal σ² and the static variance of its lengths added together. By kind, and split at any gap of over 0.2 Å, these are:

| Pair | Contacts in the primitive cell | Mean length (Å) | Static variance (Å²) | Thermal σ² at 20 K (Å²) | At 300 K | Range of lengths (Å) | Range of σ² at 300 K |
| --- | --- | --- | --- | --- | --- | --- | --- |
| Ga–O | 12 | 2.003 | 0.0047 | 0.0034 | 0.0057 | 1.921 to 2.172 | 0.0036 to 0.0145 |
| Ir–O | 18 | 2.013 | 0.0012 | 0.0022 | 0.0027 | 1.950 to 2.073 | 0.0024 to 0.0030 |
| Pb–O | 14 | 2.463 | 0.0347 | 0.0035 | 0.0097 | 2.213 to 2.805 | 0.0042 to 0.0158 |

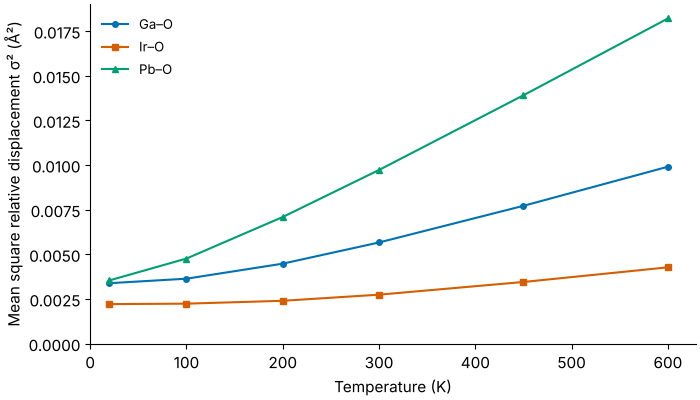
The mean σ² of each kind of near contact in S58. A stiff bond has a small value that rises slowly.

#### Pair distribution

Every pair within 13.5 Å adds a Gaussian of variance σ² at its distance. With ρᵢⱼ(r) the pairs of two elements per Å and per atom, each counted from both of its atoms, ρ the atoms per Å³ and w an element's weight, G(r) = Σ wᵢ·wⱼ·ρᵢⱼ(r)/(⟨w⟩²·r) − 4πr·ρ. Here ρ = 1/13.854. For X-rays w is taken as the atomic number, and for neutrons it is the natural element's scattering length in pymatgen's table. At 300 K, in 1/Å²:

| r (Å) | X-rays | neutrons |
| --- | --- | --- |
| 1.20 | −1.09 | −1.09 |
| 1.30 | −1.18 | −1.18 |
| 1.40 | −1.27 | −1.27 |
| 1.50 | −1.36 | −1.36 |
| 1.60 | −1.45 | −1.45 |
| 1.70 | −1.54 | −1.54 |
| 1.80 | −1.59 | −1.49 |
| 1.90 | −0.52 | 1.21 |
| 2.00 | 2.21 | 6.85 |
| 2.10 | −0.29 | 1.53 |
| 2.20 | −1.33 | −0.79 |
| 2.30 | −1.19 | −0.60 |
| 2.40 | −1.48 | −1.02 |
| 2.50 | −1.79 | −1.15 |
| 2.60 | −1.85 | −0.37 |
| 2.70 | −1.97 | −0.43 |
| 2.80 | −2.12 | −0.66 |
| 2.90 | −1.44 | 0.04 |
| 3.00 | 2.27 | 2.21 |
| 3.10 | 4.25 | 2.23 |
| 3.20 | −1.81 | −1.53 |
| 3.30 | −2.20 | −2.19 |
| 3.40 | −0.71 | −1.49 |
| 3.50 | 0.85 | 0.00 |
| 3.60 | 2.42 | 1.61 |
| 3.70 | 4.96 | 2.48 |
| 3.80 | 5.33 | 1.75 |
| 3.90 | 2.61 | 0.39 |
| 4.00 | 0.30 | −0.64 |
| 4.10 | −0.42 | −1.57 |
| 4.20 | −0.93 | −2.16 |
| 4.30 | −1.66 | −2.53 |
| 4.40 | −2.15 | −2.58 |
| 4.50 | −1.78 | −1.85 |
| 4.60 | −0.35 | 0.18 |
| 4.70 | 0.55 | 2.56 |
| 4.80 | 0.06 | 2.91 |
| 4.90 | −0.92 | 1.48 |
| 5.00 | −1.12 | 0.85 |
| 5.10 | −0.37 | 0.93 |
| 5.20 | 1.23 | 1.34 |
| 5.30 | 0.96 | 0.61 |
| 5.40 | −1.72 | −1.39 |
| 5.50 | −2.16 | −2.20 |
| 5.60 | −1.44 | −2.07 |
| 5.70 | −0.18 | −1.68 |
| 5.80 | 0.20 | −1.53 |
| 5.90 | −0.14 | −1.38 |
| 6.00 | 1.44 | −0.05 |
| 6.10 | 2.12 | 1.03 |
| 6.20 | 0.19 | 0.71 |
| 6.30 | 0.39 | 1.31 |
| 6.40 | 1.45 | 2.15 |
| 6.50 | 1.40 | 1.89 |
| 6.60 | −0.49 | 0.35 |
| 6.70 | −2.18 | −1.21 |
| 6.80 | −2.58 | −1.92 |
| 6.90 | −1.68 | −1.39 |
| 7.00 | 0.99 | 0.42 |
| 7.10 | 2.07 | 1.45 |
| 7.20 | 0.40 | 0.60 |
| 7.30 | −0.46 | −0.19 |
| 7.40 | −0.11 | −0.19 |
| 7.50 | 0.16 | 0.25 |
| 7.60 | 0.61 | 1.11 |
| 7.70 | −0.33 | 1.00 |
| 7.80 | −1.70 | 0.12 |
| 7.90 | −0.82 | 0.05 |
| 8.00 | 2.23 | 1.21 |

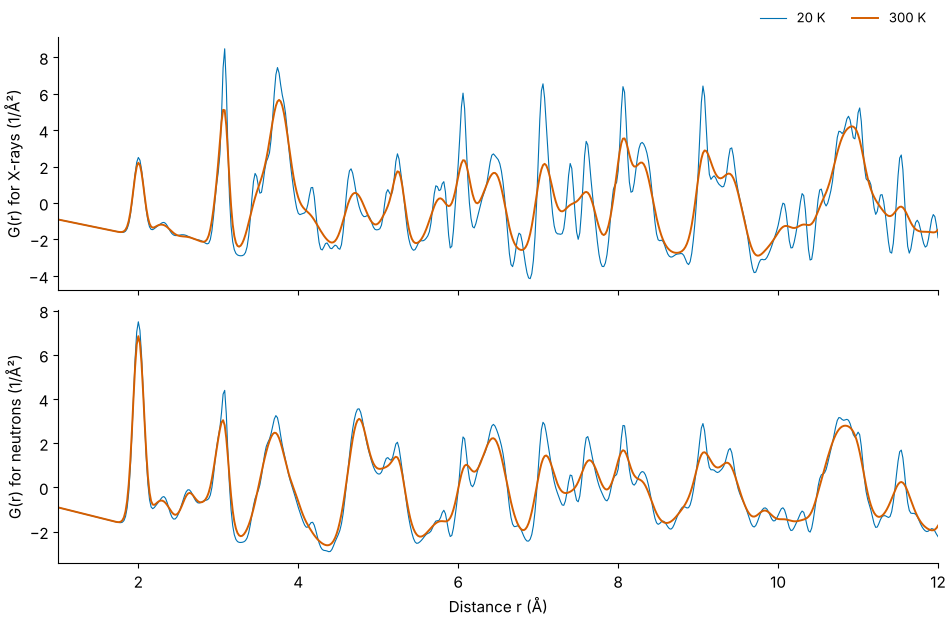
The reduced pair distribution function of S58 at 20 and 300 K, weighted for X-rays and for neutrons. The peaks' widths come from harmonic vibration alone, with no instrument's blur.

#### Kinetic energies and isotopes

An atom's kinetic energy K is half of its share of every mode's energy, and its mean force constant is its mass times its mean square angular frequency. K exceeds the classical 3kT/2 by an amount that, when hot, goes as the force constant over the mass, so among one element's sites the stiffest draws the heavy isotopes most. Modes too soft to count elsewhere are given their classical energy here. For a nominal isotope one unit heavier than the element's mean mass m, whether or not it has one, ln β = (K/kT − 3/2)/(m + 1), to first order in the mass. For the first site below at 300 K that is (51.898/25.852 − 1.5)/(16.00 + 1) = 29.86×10⁻³. Between two phases at equilibrium the difference of their 1000 ln β is the vibrational part of the fractionation, per thousand. In the heaviest elements the nucleus's size matters more.

| Element | Atoms | Nearest neighbour (Å) | K at 20 K (meV) | K at 300 K | K at 600 K | Force constant (N/m) | 1000 ln β at 300 K | At 600 K |
| --- | --- | --- | --- | --- | --- | --- | --- | --- |
| O | 1 | 1.985 | 38.797 | 51.898 | 84.550 | 182 | 29.86 | 7.96 |
| O | 1 | 1.980 | 37.802 | 51.310 | 84.225 | 173 | 28.52 | 7.59 |
| O | 1 | 1.998 | 40.304 | 52.922 | 85.132 | 197 | 32.18 | 8.62 |
| O | 1 | 1.946 | 39.880 | 52.926 | 85.159 | 198 | 32.20 | 8.65 |
| O | 1 | 1.941 | 45.527 | 55.761 | 86.672 | 237 | 38.64 | 10.37 |
| O | 1 | 1.954 | 43.880 | 54.800 | 86.142 | 223 | 36.46 | 9.77 |
| O | 1 | 2.017 | 43.190 | 54.221 | 85.804 | 214 | 35.14 | 9.38 |
| O | 1 | 1.984 | 44.189 | 54.880 | 86.175 | 224 | 36.64 | 9.81 |
| O | 1 | 1.921 | 40.523 | 53.269 | 85.345 | 203 | 32.97 | 8.86 |
| O | 1 | 2.014 | 43.178 | 54.364 | 85.906 | 217 | 35.47 | 9.50 |
| O | 1 | 1.984 | 41.144 | 53.311 | 85.331 | 202 | 33.07 | 8.85 |
| O | 1 | 1.950 | 41.971 | 54.306 | 85.942 | 219 | 35.34 | 9.54 |
| Ga | 1 | 1.946 | 20.941 | 43.093 | 79.779 | 248 | 2.36 | 0.61 |
| Ga | 1 | 1.921 | 21.118 | 43.243 | 79.864 | 258 | 2.44 | 0.63 |
| Ir | 1 | 1.950 | 17.895 | 42.643 | 79.577 | 626 | 0.77 | 0.20 |
| Ir | 1 | 1.970 | 18.263 | 42.752 | 79.634 | 644 | 0.80 | 0.21 |
| Ir | 1 | 1.975 | 17.954 | 42.713 | 79.618 | 639 | 0.79 | 0.21 |
| Pb | 1 | 2.341 | 7.002 | 39.305 | 77.822 | 88 | 0.10 | 0.02 |
| Pb | 1 | 2.213 | 8.138 | 39.486 | 77.915 | 119 | 0.13 | 0.03 |
| Pb | 1 | 2.233 | 8.291 | 39.510 | 77.927 | 123 | 0.14 | 0.03 |

### Limits

The motion is harmonic, so the peaks are symmetric. These values have no error bar of their own. The potential has no spins, so magnetic order, its heat capacity and its coupling to the lattice are left out. No separate long-range electric term is added to the phonons, so the splitting of longitudinal from transverse optical modes is missing at Γ and rough near it. Neutrons are strongly absorbed by natural Ir, and that absorption is left out.

## Optical properties of Ga2Ir3Pb3O12 in polymorph S58

It is one ordered structure, in space group P1.

#### Set-up

The cell has 20 atoms, and these vectors in Å, which fix the axes x, y and z and all fractional coordinates: a₁ = (6.0797, 0.2803, 0.1493); a₂ = (2.3337, 6.6377, 0.1040); a₃ = (0.6879, 2.7514, 7.0424). The ground state is that of r²SCAN+rVV10 in VASP, at 600 eV on a 4×4×4 mesh, with 197 valence electrons. No Hubbard U is added. The spins are in the lowest collinear order that was found for a cell of 20 atoms, with opposed sublattices.

```
       N       E                     dE             d eps       ncg     rms          rms(c)
DAV:   1     0.462054022784E+04    0.46205E+04   -0.10409E+05 21769   0.291E+03
DAV:   2     0.822383604358E+03   -0.37982E+04   -0.35862E+04 22069   0.122E+03
DAV:   3    -0.315147574844E+03   -0.11375E+04   -0.10803E+04 22344   0.628E+02
DAV:   4    -0.528451356232E+03   -0.21330E+03   -0.20585E+03 29504   0.331E+02
DAV:   5    -0.545436012320E+03   -0.16985E+02   -0.16027E+02 30432   0.872E+01
DAV:   6    -0.547004335885E+03   -0.15683E+01   -0.14850E+01 33080   0.211E+01    0.100E+02
DAV:   7    -0.442788370097E+03    0.10422E+03   -0.62455E+01 27864   0.439E+01    0.762E+01
DAV:   8    -0.440464980869E+03    0.23234E+01   -0.35839E+01 31580   0.314E+01    0.554E+01
DAV:   9    -0.440636358409E+03   -0.17138E+00   -0.32252E+00 28944   0.125E+01    0.320E+01
DAV:  10    -0.440752491170E+03   -0.11613E+00   -0.94406E-01 30155   0.676E+00    0.828E+00
DAV:  11    -0.440657614007E+03    0.94877E-01   -0.31553E-01 30784   0.499E+00    0.360E+00
DAV:  12    -0.440647049727E+03    0.10564E-01   -0.89177E-02 32102   0.192E+00    0.217E+00
DAV:  13    -0.440645520484E+03    0.15292E-02   -0.13170E-02 31384   0.885E-01    0.134E+00
DAV:  14    -0.440645963524E+03   -0.44304E-03   -0.40135E-03 30440   0.379E-01    0.809E-01
DAV:  15    -0.440645479080E+03    0.48444E-03   -0.34689E-03 29784   0.436E-01    0.342E-01
DAV:  16    -0.440645366450E+03    0.11263E-03   -0.90920E-04 30096   0.231E-01    0.287E-01
DAV:  17    -0.440645118883E+03    0.24757E-03   -0.82997E-04 30264   0.168E-01    0.156E-01
DAV:  18    -0.440644934396E+03    0.18449E-03   -0.66073E-04 29464   0.191E-01    0.109E-01
DAV:  19    -0.440644892938E+03    0.41458E-04   -0.11648E-04 26600   0.539E-02    0.653E-02
DAV:  20    -0.440644798490E+03    0.94448E-04   -0.23325E-05 16424   0.279E-02    0.279E-02
DAV:  21    -0.440644911265E+03   -0.11278E-03   -0.98982E-06 13464   0.331E-02    0.887E-02
DAV:  22    -0.440644925602E+03   -0.14336E-04   -0.47537E-06 12912   0.199E-02    0.103E-01
DAV:  23    -0.440644947997E+03   -0.22395E-04   -0.25238E-06 12456   0.151E-02    0.124E-01
DAV:  24    -0.440644954825E+03   -0.68278E-05   -0.16696E-06 12152   0.116E-02    0.131E-01
DAV:  25    -0.440644896594E+03    0.58231E-04   -0.25288E-06 11864   0.159E-02    0.750E-02
DAV:  26    -0.440644886810E+03    0.97843E-05   -0.16897E-06 11504   0.139E-02    0.656E-02
DAV:  27    -0.440644866515E+03    0.20295E-04   -0.10597E-06 11256   0.889E-03    0.474E-02
DAV:  28    -0.440644864193E+03    0.23214E-05   -0.75317E-07 11232   0.919E-03
   1 F= -.44064486E+03 E0= -.44064486E+03  d E =-.318224E-09  mag=     1.0000
```

Its density was then held while many empty bands were found on other meshes. ε₂ is the sum of the squared dipoles of all the vertical transitions at each energy, broadened by Gaussians of 0.1 eV, since tetrahedra need too much memory in so large a cell. This treats electrons and holes as independent, so it has no excitons, no local fields and no transitions that need a phonon. These are the optical run's main settings.

```
ENCUT = 600
NBANDS = 191
ISMEAR = 0
SIGMA = 0.1
ISPIN = 2
METAGGA = R2SCAN
LUSE_VDW = True
BPARAM = 11.95
CPARAM = 0.0093
ICHARG = 11
LOPTICS = True
OMEGAMAX = 120
NEDOS = 12001
CSHIFT = 1e-06
```

#### Convergence

Both meshes are moved off Γ by half a step, along each axis that has more than one point. A point that lies right on a light band's edge gives that edge too much weight. Here the edge isn't at Γ, so the mesh whose least direct gap is nearer the true one may overshoot, and the other fall short.

On the 4×3×3 mesh VASP's real part begins with the static tensor:

```
  frequency dependent      REAL DIELECTRIC FUNCTION (independent particle, no local field effects) density-density
     E(ev)        X           Y           Z
    0.000000    9.153254    9.437100   13.890805
```

On the 5×4×4 mesh VASP's real part begins with the static tensor:

```
  frequency dependent      REAL DIELECTRIC FUNCTION (independent particle, no local field effects) density-density
     E(ev)        X           Y           Z
    0.000000    9.052099    9.304351   10.514477
```

| Mesh | Distinct points | Bands | Complete to (eV) | Least direct gap (eV) | ε₁(0) along x | Along y | Along z | Mean |
| --- | --- | --- | --- | --- | --- | --- | --- | --- |
| 4×3×3 | 18 | 192 | 24.71 | 0.376 | 9.106 | 9.392 | 13.776 | 10.758 |
| 5×4×4 | 40 | 192 | 24.79 | 0.347 | 9.020 | 9.261 | 10.463 | 9.581 |

A run is complete up to its top band's lowest level, measured from the valence top. VASP rounds the number of bands up to suit its processors, so two meshes can have unlike numbers. The finer mesh is the one used from here on. As a check, the static limit was also summed directly from the dipoles at the mesh's points, as ε = 1 + (8π e²/V) Σ w r²/ΔE, where r² is the squared dipole as a mean over x, y and z, with e² = 14.400 eV Å, V = 278.15 Å³ and w each point's weight with its spins. That gives 9.582, against 9.624 from VASP. Up to 22 eV, where both runs are complete, this sum is 10.583 on the coarser mesh and 9.407 on the finer. The table shows how this sum and the oscillator strengths build up with the transitions' energy.

| Up to (eV) | ε₁(0) so far | Electrons' worth of strength |
| --- | --- | --- |
| 1 | 3.210 | 0.25 |
| 2 | 4.445 | 0.67 |
| 3 | 5.126 | 1.55 |
| 4 | 5.761 | 3.09 |
| 5 | 6.334 | 5.46 |
| 6 | 6.986 | 9.46 |
| 7 | 7.624 | 14.90 |
| 8 | 8.077 | 19.97 |
| 10 | 8.501 | 26.71 |
| 12 | 8.757 | 32.94 |
| 14 | 8.968 | 40.13 |
| 16 | 9.132 | 47.54 |
| 18 | 9.254 | 54.59 |
| 20 | 9.342 | 60.98 |
| 22 | 9.407 | 66.76 |
| 24 | 9.456 | 71.93 |
| 26 | 9.490 | 76.29 |
| 28 | 9.511 | 79.25 |
| 30 | 9.523 | 81.38 |
| all | 9.582 | 101.45 |

A complete set of bands would give about the cell's 197 electrons, so 96 are missing, all in transitions above 24.79 eV. One electron's strength at the energy ΔE adds (4π e² ħ²/mV)/ΔE² = 4.96 eV²/ΔE² to the static permittivity. So the permittivity here is too low, by at most 96 × 4.96/24.79² = 0.77, and by less as far as those transitions lie higher.

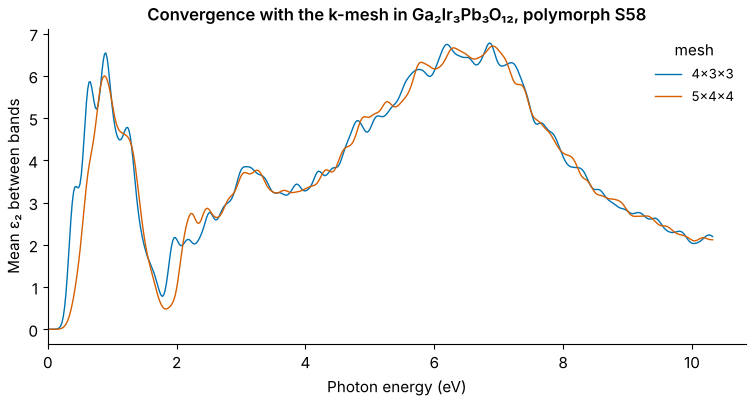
The mean ε₂ of transitions between bands on each k-mesh, as calculated, with no shift and no further smoothing.

#### The gap

The band edges were sought on the finer mesh and in a further run at the held density, at Γ and at the band edges' own points. These are VASP's levels in eV round the gap, where the edges and the least direct gap lie.

```
 spin component 2
 k-point     2 :       0.5000    0.0000    0.0000
  band No.  band energies     occupation
     97       4.5613      1.00000
     98       4.8546      1.00000
     99       5.1821      0.00000
    100       5.6257      0.00000
 spin component 1
 k-point     3 :       0.0000    0.0000    0.5000
  band No.  band energies     occupation
     98       4.6652      1.00000
     99       4.7536      1.00000
    100       5.0777      0.00000
    101       7.0276      0.00000
```

So r²SCAN+rVV10 has the valence top at (0.5, 0, 0), spin 2 and the conduction bottom at (0, 0, 0.5), spin 1, and its gap is 5.0777 − 4.8546 = 0.223 eV. The least direct gap is 0.324 eV, at (0, 0, 0.5), spin 1.

A semilocal functional tends to make gaps too narrow, so the levels were calculated again in the hybrid HSE06. A gap needs fewer k-points than a spectrum does. It was run at 500 eV on a 3×2×2 mesh, with the band edges' own points added at no weight where the mesh lacks them. r²SCAN was run first with the same settings and no rVV10, to give the starting orbitals and a gap to compare with.

```
 spin component 1
 k-point     1 :       0.0000    0.0000    0.0000
  band No.  band energies     occupation
     98       4.3891      1.00000
     99       4.5777      1.00000
    100       5.5449      0.00000
    101       7.3239      0.00000
 k-point     2 :       0.3333    0.0000    0.0000
  band No.  band energies     occupation
     98       4.5105      1.00000
     99       4.6827      1.00000
    100       5.7315      0.00000
    101       6.9992      0.00000
 k-point     3 :       0.0000    0.5000    0.0000
  band No.  band energies     occupation
     98       4.4608      1.00000
     99       4.5316      1.00000
    100       5.4752      0.00000
    101       7.0887      0.00000
 k-point     4 :       0.3333    0.5000    0.0000
  band No.  band energies     occupation
     98       4.5694      1.00000
     99       4.6717      1.00000
    100       5.7062      0.00000
    101       7.1824      0.00000
 k-point     5 :       0.0000    0.0000    0.5000
  band No.  band energies     occupation
     98       4.6807      1.00000
     99       4.7712      1.00000
    100       5.1194      0.00000
    101       7.0828      0.00000
 k-point     6 :       0.3333    0.0000    0.5000
  band No.  band energies     occupation
     98       4.5466      1.00000
     99       4.6756      1.00000
    100       5.2757      0.00000
    101       6.9508      0.00000
 k-point     7 :       0.0000    0.5000    0.5000
  band No.  band energies     occupation
     98       4.3522      1.00000
     99       4.4539      1.00000
    100       5.1219      0.00000
    101       6.8048      0.00000
 k-point     8 :       0.3333    0.5000    0.5000
  band No.  band energies     occupation
     98       4.4868      1.00000
     99       4.6238      1.00000
    100       5.3511      0.00000
    101       6.6529      0.00000
 k-point     9 :       0.5000    0.0000    0.0000
  band No.  band energies     occupation
     98       4.5041      1.00000
     99       4.7667      1.00000
    100       5.7847      0.00000
    101       6.9114      0.00000
 spin component 2
 k-point     1 :       0.0000    0.0000    0.0000
  band No.  band energies     occupation
     97       4.3948      1.00000
     98       4.5251      1.00000
     99       5.2823      0.00000
    100       5.6798      0.00000
 k-point     2 :       0.3333    0.0000    0.0000
  band No.  band energies     occupation
     97       4.5807      1.00000
     98       4.7888      1.00000
     99       5.2178      0.00000
    100       5.6634      0.00000
 k-point     3 :       0.0000    0.5000    0.0000
  band No.  band energies     occupation
     97       4.5611      1.00000
     98       4.5986      1.00000
     99       5.2429      0.00000
    100       5.4520      0.00000
 k-point     4 :       0.3333    0.5000    0.0000
  band No.  band energies     occupation
     97       4.6887      1.00000
     98       4.7174      1.00000
     99       5.4768      0.00000
    100       5.5231      0.00000
 k-point     5 :       0.0000    0.0000    0.5000
  band No.  band energies     occupation
     97       4.5224      1.00000
     98       4.6987      1.00000
     99       5.1994      0.00000
    100       5.6859      0.00000
 k-point     6 :       0.3333    0.0000    0.5000
  band No.  band energies     occupation
     97       4.5586      1.00000
     98       4.6461      1.00000
     99       5.1822      0.00000
    100       5.5670      0.00000
 k-point     7 :       0.0000    0.5000    0.5000
  band No.  band energies     occupation
     97       4.4012      1.00000
     98       4.5091      1.00000
     99       5.1962      0.00000
    100       5.4005      0.00000
 k-point     8 :       0.3333    0.5000    0.5000
  band No.  band energies     occupation
     97       4.5568      1.00000
     98       4.7173      1.00000
     99       5.3911      0.00000
    100       5.4688      0.00000
 k-point     9 :       0.5000    0.0000    0.0000
  band No.  band energies     occupation
     97       4.5797      1.00000
     98       4.8752      0.99994
     99       5.2132      0.00000
    100       5.6549      0.00000
```

Its gap is 5.1194 − 4.8752 = 0.244 eV, and its least direct gap among these few points 0.338 eV. The hybrid then took these settings and cycles.

```
ENCUT = 500
NBANDS = 112
ISPIN = 2
GGA = PE
LHFCALC = True
HFSCREEN = 0.20787
PRECFOCK = Fast
```

```
       N       E                     dE             d eps       ncg     rms          rms(c)
DAV:   1    -0.155499877872E+03   -0.15550E+03   -0.95083E+00  6336   0.363E+01    0.126E+01
DAV:   2    -0.155491188353E+03    0.86895E-02   -0.67645E-01  6768   0.735E+00    0.103E+01
DAV:   3    -0.155418796275E+03    0.72392E-01   -0.15112E-01  6320   0.497E+00    0.810E+00
DAV:   4    -0.155395754086E+03    0.23042E-01   -0.55123E-02  6640   0.279E+00    0.651E+00
DAV:   5    -0.155387594894E+03    0.81592E-02   -0.16195E-02  5920   0.154E+00    0.492E+00
DAV:   6    -0.155384369193E+03    0.32257E-02   -0.53288E-03  4464   0.875E-01    0.374E+00
DAV:   7    -0.155383084741E+03    0.12845E-02   -0.23564E-03  4400   0.524E-01    0.282E+00
DAV:   8    -0.155382558754E+03    0.52599E-03   -0.10293E-03  3984   0.334E-01    0.212E+00
DAV:   9    -0.155382323780E+03    0.23497E-03   -0.41745E-04  2880   0.220E-01    0.160E+00
DAV:  10    -0.155382220723E+03    0.10306E-03   -0.31665E-04  2880   0.167E-01
   1 F= -.15538222E+03 E0= -.15538222E+03  d E =-.203922E-81  mag=     1.0000
```

These are its levels at every point that was run.

```
 spin component 1
 k-point     1 :       0.0000    0.0000    0.0000
  band No.  band energies     occupation
     98       3.5449      1.00000
     99       3.8379      1.00000
    100       5.9693      0.00000
    101       7.5954      0.00000
 k-point     2 :       0.3333    0.0000    0.0000
  band No.  band energies     occupation
     98       3.6786      1.00000
     99       3.8621      1.00000
    100       6.1895      0.00000
    101       7.2166      0.00000
 k-point     3 :       0.0000    0.5000    0.0000
  band No.  band energies     occupation
     98       3.6348      1.00000
     99       3.7275      1.00000
    100       5.9377      0.00000
    101       7.3367      0.00000
 k-point     4 :       0.3333    0.5000    0.0000
  band No.  band energies     occupation
     98       3.7235      1.00000
     99       3.8663      1.00000
    100       6.1747      0.00000
    101       7.4925      0.00000
 k-point     5 :       0.0000    0.0000    0.5000
  band No.  band energies     occupation
     98       3.9199      1.00000
     99       4.0462      1.00000
    100       5.5668      0.00000
    101       7.3168      0.00000
 k-point     6 :       0.3333    0.0000    0.5000
  band No.  band energies     occupation
     98       3.7736      1.00000
     99       3.8854      1.00000
    100       5.7374      0.00000
    101       7.2093      0.00000
 k-point     7 :       0.0000    0.5000    0.5000
  band No.  band energies     occupation
     98       3.5253      1.00000
     99       3.6585      1.00000
    100       5.5516      0.00000
    101       7.0697      0.00000
 k-point     8 :       0.3333    0.5000    0.5000
  band No.  band energies     occupation
     98       3.6996      1.00000
     99       3.8002      1.00000
    100       5.7769      0.00000
    101       6.8909      0.00000
 k-point     9 :       0.5000    0.0000    0.0000
  band No.  band energies     occupation
     98       3.6699      1.00000
     99       3.9380      1.00000
    100       6.2549      0.00000
    101       7.1280      0.00000
 spin component 2
 k-point     1 :       0.0000    0.0000    0.0000
  band No.  band energies     occupation
     97       3.6651      1.00000
     98       3.7023      1.00000
     99       5.6786      0.00000
    100       6.0438      0.00000
 k-point     2 :       0.3333    0.0000    0.0000
  band No.  band energies     occupation
     97       3.7321      1.00000
     98       3.9677      1.00000
     99       5.6002      0.00000
    100       5.9851      0.00000
 k-point     3 :       0.0000    0.5000    0.0000
  band No.  band energies     occupation
     97       3.7525      1.00000
     98       3.8478      1.00000
     99       5.5936      0.00000
    100       5.8484      0.00000
 k-point     4 :       0.3333    0.5000    0.0000
  band No.  band energies     occupation
     97       3.8475      1.00000
     98       3.9051      1.00000
     99       5.7841      0.00000
    100       5.8905      0.00000
 k-point     5 :       0.0000    0.0000    0.5000
  band No.  band energies     occupation
     97       3.6918      1.00000
     98       3.9489      1.00000
     99       5.5751      0.00000
    100       6.1078      0.00000
 k-point     6 :       0.3333    0.0000    0.5000
  band No.  band energies     occupation
     97       3.6564      1.00000
     98       3.8283      1.00000
     99       5.5137      0.00000
    100       5.9722      0.00000
 k-point     7 :       0.0000    0.5000    0.5000
  band No.  band energies     occupation
     97       3.5465      1.00000
     98       3.7124      1.00000
     99       5.5757      0.00000
    100       5.8085      0.00000
 k-point     8 :       0.3333    0.5000    0.5000
  band No.  band energies     occupation
     97       3.6957      1.00000
     98       3.8470      1.00000
     99       5.7674      0.00000
    100       5.8387      0.00000
 k-point     9 :       0.5000    0.0000    0.0000
  band No.  band energies     occupation
     97       3.7157      1.00000
     98       4.0598      1.00000
     99       5.5902      0.00000
    100       5.9543      0.00000
```

The valence top lies at (0.5, 0, 0) in spin 2 and the conduction bottom at (0.333, 0, 0.5) in spin 2, so the gap is 5.5137 − 4.0598 = 1.454 eV. Among these points the least direct gap is 1.521 eV, at (0, 0, 0.5). At the same settings the hybrid thus changes the gap by +1.210 eV. Those settings, with no rVV10, a lower cutoff and fewer points, take the gap from r²SCAN+rVV10's 0.223 to 0.244 eV, which no error bar here covers. Against the gap of the spectrum's own bands, HSE06's lies 1.4539 − 0.2231 = 1.2308 eV higher. Moving all their empty levels up by that puts their least direct gap at 0.324 + 1.231 = 1.55 eV.

These are the gaps within each spin, from the levels of those two runs.

| Spin | r²SCAN (eV) | HSE06 (eV) | Change |
| --- | --- | --- | --- |
| 1 | 0.348 | 1.506 | +1.158 |
| 2 | 0.307 | 1.454 | +1.147 |

For an error bar both were run again on a 2×2×2 mesh. First r²SCAN, then HSE06:

```
 spin component 2
 k-point     2 :       0.5000    0.0000    0.0000
  band No.  band energies     occupation
     97       4.5777      1.00000
     98       4.8738      1.00000
     99       5.2157      0.00000
    100       5.6575      0.00000
 spin component 1
 k-point     5 :       0.0000    0.0000    0.5000
  band No.  band energies     occupation
     98       4.6806      1.00000
     99       4.7720      1.00000
    100       5.1232      0.00000
    101       7.0837      0.00000
```

```
 spin component 2
 k-point     2 :       0.5000    0.0000    0.0000
  band No.  band energies     occupation
     97       3.7150      1.00000
     98       4.0586      1.00000
     99       5.5950      0.00000
    100       5.9559      0.00000
 spin component 2
 k-point     6 :       0.5000    0.0000    0.5000
  band No.  band energies     occupation
     97       3.6721      1.00000
     98       3.8144      1.00000
     99       5.5110      0.00000
    100       5.8903      0.00000
```

Here the gaps are 5.1232 − 4.8738 = 0.249 eV and 5.5110 − 4.0586 = 1.452 eV, so the hybrid's change is +1.203 eV. HSE06's gaps on the two meshes differ by |1.4539 − 1.4524| = 0.0015 eV.

Heavy atoms' orbitals make up part of the band edges, so r²SCAN was also run with spinors and spin–orbit coupling, self-consistently on a 2×2×2 mesh with the band edges' own points added, and with the spins along z. Without the coupling it gave edges that are already printed above. These are the edges with it, where each level holds one electron.

```
 k-point     4 :       0.5000    0.5000    0.0000
  band No.  band energies     occupation
    194       4.4525      1.00000
    195       4.7605      1.00000
    196       4.7717      1.00000
    197       5.0699      0.00000
    198       5.0843      0.00000
    199       5.4372      0.00000
    200       5.5870      0.00000
    201       6.9263      0.00000
 k-point     7 :       0.0000    0.5000    0.5000
  band No.  band energies     occupation
    194       4.3189      1.00000
    195       4.5223      1.00000
    196       4.6088      1.00000
    197       4.7828      1.00000
    198       4.8110      1.00000
    199       4.9123      0.56783
    200       5.0119      0.00000
    201       6.7630      0.00000
```

Filled bands are counted from the number of electrons, so the lower half of each point's levels is filled. VASP prints other occupations for some, since it smears them, and points of no weight don't set its Fermi level.

The gap goes from 5.1232 − 4.8738 = 0.249 eV to 4.8110 − 5.0699 = -0.259 eV, a change of -0.508 eV. Added to HSE06's gap, that gives 0.95 eV. The spectrum below leaves the coupling out.

#### Which transitions are allowed

A transition's oscillator strength along an axis is f = ΔE |r|² / (ħ²/2m), with r the dipole between its two states, read from VASP's file WAVEDER. It is added up over degenerate levels, for one spin. ħ²/2m is 3.810 eV Å². Here and below, physical constants are CODATA's. V1 is the highest filled band and C1 the lowest empty one. Here a transition counts as allowed if f reaches 0.05 along some axis, as forbidden if it stays under 0.001, and as weak in between. These are the lowest at the points of the further run, among those from at most the 11 highest filled bands to at most the 7 lowest empty ones, with r²SCAN+rVV10's own energies.

At (0.5, 0.125, 0.125):

| ΔE (eV) | Spin | From | To | r² along x, y, z (Å²) | f along x | f along y | f along z | Kind |
| --- | --- | --- | --- | --- | --- | --- | --- | --- |
| 0.348 | 2 | V1 (Ir d 59% and O p 31%) | C1 (Ir d 68% and O p 26%) | 0.0950, 0.6803, 0.0580 | 0.0087 | 0.0621 | 0.0053 | allowed |
| 0.628 | 2 | V2 (Ir d 65% and O p 29%) | C1 (Ir d 68% and O p 26%) | 0.2782, 0.1294, 0.0064 | 0.0458 | 0.0213 | 0.0011 | weak |
| 0.785 | 2 | V1 (Ir d 59% and O p 31%) | C2 (Ir d 61% and O p 32%) | 0.1081, 0.0354, 0.4033 | 0.0223 | 0.0073 | 0.0831 | allowed |
| 0.876 | 2 | V3 (Ir d 62% and O p 32%) | C1 (Ir d 68% and O p 26%) | 0.0452, 1.5277, 0.5867 | 0.0104 | 0.3513 | 0.1349 | allowed |
| 0.966 | 1 | V1 (Ir d 56% and O p 34%) | C1 (Ir d 60% and O p 34%) | 0.1304, 0.0462, 0.0439 | 0.0330 | 0.0117 | 0.0111 | weak |
| 0.976 | 2 | V4 (Ir d 69% and O p 22%) | C1 (Ir d 68% and O p 26%) | 0.0125, 0.0853, 0.0018 | 0.0032 | 0.0218 | 0.0005 | weak |
| 1.048 | 2 | V5 (Ir d 70% and O p 24%) | C1 (Ir d 68% and O p 26%) | 0.0163, 0.0176, 0.0338 | 0.0045 | 0.0048 | 0.0093 | weak |
| 1.065 | 2 | V2 (Ir d 65% and O p 29%) | C2 (Ir d 61% and O p 32%) | 0.0330, 0.0143, 0.0011 | 0.0092 | 0.0040 | 0.0003 | weak |
| 1.116 | 2 | V6 (Ir d 69% and O p 19%) | C1 (Ir d 68% and O p 26%) | 0.0745, 0.0188, 0.0448 | 0.0218 | 0.0055 | 0.0131 | weak |
| 1.221 | 1 | V2 (Ir d 62% and O p 30%) | C1 (Ir d 60% and O p 34%) | 0.0006, 0.0082, 0.0163 | 0.0002 | 0.0026 | 0.0052 | weak |
| 1.254 | 2 | V7 (Ir d 71% and O p 19%) | C1 (Ir d 68% and O p 26%) | 0.1534, 0.0089, 0.2073 | 0.0505 | 0.0029 | 0.0682 | allowed |
| 1.313 | 2 | V3 (Ir d 62% and O p 32%) | C2 (Ir d 61% and O p 32%) | 0.1658, 0.0345, 0.1415 | 0.0571 | 0.0119 | 0.0488 | allowed |

At (0.5, 0, 0):

| ΔE (eV) | Spin | From | To | r² along x, y, z (Å²) | f along x | f along y | f along z | Kind |
| --- | --- | --- | --- | --- | --- | --- | --- | --- |
| 0.328 | 2 | V1 (Ir d 59% and O p 32%) | C1 (Ir d 69% and O p 26%) | 0.1315, 1.7100, 0.0081 | 0.0113 | 0.1470 | 0.0007 | allowed |
| 0.621 | 2 | V2 (Ir d 65% and O p 29%) | C1 (Ir d 69% and O p 26%) | 0.3072, 0.0160, 0.0024 | 0.0501 | 0.0026 | 0.0004 | allowed |
| 0.771 | 2 | V1 (Ir d 59% and O p 32%) | C2 (Ir d 60% and O p 32%) | 0.1147, 0.0237, 0.4667 | 0.0232 | 0.0048 | 0.0945 | allowed |
| 0.862 | 2 | V3 (Ir d 62% and O p 32%) | C1 (Ir d 69% and O p 26%) | 0.0078, 1.4273, 0.6615 | 0.0018 | 0.3231 | 0.1498 | allowed |
| 0.997 | 2 | V4 (Ir d 70% and O p 23%) | C1 (Ir d 69% and O p 26%) | 0.0029, 0.0338, 0.0047 | 0.0008 | 0.0089 | 0.0012 | weak |
| 1.005 | 1 | V1 (Ir d 56% and O p 34%) | C1 (Ir d 59% and O p 35%) | 0.1786, 0.0276, 0.0703 | 0.0471 | 0.0073 | 0.0185 | weak |
| 1.047 | 2 | V5 (Ir d 71% and O p 23%) | C1 (Ir d 69% and O p 26%) | 0.0181, 0.0000, 0.0584 | 0.0050 | 0.0000 | 0.0160 | weak |
| 1.064 | 2 | V2 (Ir d 65% and O p 29%) | C2 (Ir d 60% and O p 32%) | 0.0156, 0.0088, 0.0022 | 0.0044 | 0.0024 | 0.0006 | weak |
| 1.086 | 2 | V6 (Ir d 66% and O p 21%) | C1 (Ir d 69% and O p 26%) | 0.1879, 0.0249, 0.0919 | 0.0536 | 0.0071 | 0.0262 | allowed |
| 1.265 | 1 | V2 (Ir d 63% and O p 30%) | C1 (Ir d 59% and O p 35%) | 0.0018, 0.0026, 0.0129 | 0.0006 | 0.0009 | 0.0043 | weak |
| 1.272 | 2 | V7 (Ir d 73% and O p 18%) | C1 (Ir d 69% and O p 26%) | 0.1302, 0.0343, 0.1556 | 0.0435 | 0.0114 | 0.0520 | allowed |
| 1.306 | 2 | V3 (Ir d 62% and O p 32%) | C2 (Ir d 60% and O p 32%) | 0.2138, 0.0461, 0.0000 | 0.0733 | 0.0158 | 0.0000 | allowed |

At (0, 0, 0.5):

| ΔE (eV) | Spin | From | To | r² along x, y, z (Å²) | f along x | f along y | f along z | Kind |
| --- | --- | --- | --- | --- | --- | --- | --- | --- |
| 0.324 | 1 | V1 (Ir d 50% and O p 34%) | C1 (Ir d 70% and O p 22%) | 0.0001, 0.0024, 6.1340 | 0.0000 | 0.0002 | 0.5218 | allowed |
| 0.413 | 1 | V2 (Ir d 49% and O p 40%) | C1 (Ir d 70% and O p 22%) | 0.2027, 0.3510, 14.9581 | 0.0219 | 0.0380 | 1.6195 | allowed |
| 0.482 | 2 | V1 (Ir d 48% and O p 35%) | C1 (Ir d 69% and O p 24%) | 0.5140, 0.0004, 0.0069 | 0.0650 | 0.0001 | 0.0009 | allowed |
| 0.665 | 2 | V2 (Ir d 62% and O p 31%) | C1 (Ir d 69% and O p 24%) | 0.0086, 0.0207, 0.0276 | 0.0015 | 0.0036 | 0.0048 | weak |
| 0.740 | 1 | V3 (Ir d 61% and O p 31%) | C1 (Ir d 70% and O p 22%) | 0.0937, 0.4081, 0.1528 | 0.0182 | 0.0793 | 0.0297 | allowed |
| 0.763 | 2 | V3 (Ir d 62% and O p 28%) | C1 (Ir d 69% and O p 24%) | 0.0353, 0.2125, 0.3285 | 0.0071 | 0.0425 | 0.0658 | allowed |
| 0.825 | 1 | V4 (Ir d 58% and O p 34%) | C1 (Ir d 70% and O p 22%) | 0.0014, 0.1995, 0.3154 | 0.0003 | 0.0432 | 0.0683 | allowed |
| 0.957 | 2 | V4 (Ir d 65% and O p 27%) | C1 (Ir d 69% and O p 24%) | 0.1259, 0.0049, 0.0928 | 0.0316 | 0.0012 | 0.0233 | weak |
| 0.970 | 1 | V5 (Ir d 63% and O p 29%) | C1 (Ir d 70% and O p 22%) | 0.5209, 0.0374, 0.0769 | 0.1326 | 0.0095 | 0.0196 | allowed |
| 0.971 | 2 | V1 (Ir d 48% and O p 35%) | C2 (Ir d 60% and O p 32%) | 0.0375, 0.1542, 1.2549 | 0.0095 | 0.0393 | 0.3200 | allowed |
| 1.138 | 1 | V6 (Ir d 59% and O p 32%) | C1 (Ir d 70% and O p 22%) | 0.0726, 0.0309, 0.0269 | 0.0217 | 0.0092 | 0.0080 | weak |
| 1.145 | 2 | V5 (Ir d 58% and O p 36%) | C1 (Ir d 69% and O p 24%) | 0.4054, 0.0232, 0.0058 | 0.1218 | 0.0070 | 0.0017 | allowed |

At Γ:

| ΔE (eV) | Spin | From | To | r² along x, y, z (Å²) | f along x | f along y | f along z | Kind |
| --- | --- | --- | --- | --- | --- | --- | --- | --- |
| 0.746 | 2 | V1 (Ir d 53% and O p 32%) | C1 (Ir d 65% and O p 31%) | 0.0886, 0.0000, 0.0004 | 0.0174 | 0.0000 | 0.0001 | weak |
| 0.875 | 2 | V2 (Ir d 55% and O p 35%) | C1 (Ir d 65% and O p 31%) | 0.2629, 0.5835, 0.2314 | 0.0604 | 0.1340 | 0.0532 | allowed |
| 0.902 | 2 | V3 (Ir d 60% and O p 29%) | C1 (Ir d 65% and O p 31%) | 0.0003, 0.2415, 0.0070 | 0.0001 | 0.0572 | 0.0016 | allowed |
| 0.950 | 1 | V1 (Ir d 55% and O p 31%) | C1 (Ir d 60% and O p 30%) | 0.1956, 0.0434, 0.0066 | 0.0488 | 0.0108 | 0.0016 | weak |
| 0.952 | 2 | V4 (Ir d 70% and O p 20%) | C1 (Ir d 65% and O p 31%) | 0.0255, 0.0522, 0.0028 | 0.0064 | 0.0130 | 0.0007 | weak |
| 1.073 | 2 | V5 (Ir d 66% and O p 23%) | C1 (Ir d 65% and O p 31%) | 0.0082, 0.0007, 0.0216 | 0.0023 | 0.0002 | 0.0061 | weak |
| 1.127 | 2 | V6 (Ir d 73% and O p 21%) | C1 (Ir d 65% and O p 31%) | 0.0488, 0.0033, 0.0129 | 0.0144 | 0.0010 | 0.0038 | weak |
| 1.140 | 1 | V2 (Ir d 60% and O p 30%) | C1 (Ir d 60% and O p 30%) | 0.0200, 0.0108, 0.1555 | 0.0060 | 0.0032 | 0.0465 | weak |
| 1.147 | 2 | V1 (Ir d 53% and O p 32%) | C2 (Ir d 62% and O p 28%) | 0.0189, 0.0029, 0.1197 | 0.0057 | 0.0009 | 0.0360 | weak |
| 1.262 | 1 | V3 (Ir d 56% and O p 39%) | C1 (Ir d 60% and O p 30%) | 0.1274, 0.0064, 0.0284 | 0.0422 | 0.0021 | 0.0094 | weak |
| 1.276 | 2 | V2 (Ir d 55% and O p 35%) | C2 (Ir d 62% and O p 28%) | 0.5062, 0.0256, 0.0143 | 0.1695 | 0.0086 | 0.0048 | allowed |
| 1.303 | 2 | V3 (Ir d 60% and O p 29%) | C2 (Ir d 62% and O p 28%) | 0.4164, 0.0034, 0.0002 | 0.1424 | 0.0011 | 0.0001 | allowed |

The lowest transition, at (0, 0, 0.5), goes from Ir d 50% and O p 34% to Ir d 70% and O p 22%. It is allowed, with f = 0.522 along z.

#### The spectrum

These are rows of VASP's imaginary part, every 0.1 eV and then every 0.5, on the 5×4×4 mesh, from just under the gap, before any shift.

```
  frequency dependent IMAGINARY DIELECTRIC FUNCTION (independent particle, no local field effects) density-density
     E(ev)      X         Y         Z
    0.100000    0.004127    0.005036    0.005811
    0.200000    0.011815    0.040627    0.012711
    0.300000    0.082322    0.341075    0.119326
    0.400000    0.530043    1.109108    0.676435
    0.500000    1.425057    2.005174    2.223468
    0.600000    2.481712    3.131563    4.745822
    0.700000    3.480522    3.687960    5.845599
    0.800000    4.648009    5.081337    6.946988
    0.900000    4.907267    6.124028    6.957764
    1.000000    4.927917    5.080682    6.076790
    1.100000    4.841384    4.255445    4.996732
    1.200000    4.818154    3.719817    5.235668
    1.300000    4.375181    3.310407    5.327704
    1.400000    3.237124    2.396735    4.454254
    1.500000    2.307645    1.296624    2.837746
    1.600000    1.762852    0.681915    1.803288
    1.700000    1.205042    0.398341    0.946601
    1.800000    0.641766    0.334826    0.515700
    1.900000    0.391429    0.551589    0.679220
    2.000000    0.436994    0.928471    1.519704
    2.100000    0.801172    1.630475    3.631704
    2.200000    1.220329    2.710796    4.153709
    2.300000    1.433213    2.909033    3.436802
    2.400000    1.950947    3.004581    3.142182
    2.500000    2.424094    3.177874    2.901429
    2.600000    2.462264    2.978388    2.486142
    2.700000    2.699885    3.095184    2.478214
    2.800000    3.087221    3.585926    2.516853
    2.900000    3.619316    3.512865    2.623684
    3.000000    4.177804    3.959008    2.781788
    3.100000    3.971631    4.275478    2.820809
    3.200000    3.819651    4.348389    2.979017
    3.300000    3.650436    4.230980    3.212400
    3.400000    3.186928    3.893867    3.152989
    3.500000    2.954380    3.860347    2.979967
    3.600000    3.037407    3.708460    2.967039
    3.700000    3.150788    3.423675    3.249057
    3.800000    3.142360    3.202858    3.373167
    3.900000    3.047182    3.084113    3.629321
    4.000000    2.970996    3.285501    3.735193
    4.100000    3.159374    3.298752    3.710928
    4.200000    3.095533    3.515829    3.903185
    4.300000    3.175698    4.058262    4.049222
    4.400000    3.309722    3.863531    3.968853
    4.500000    3.532400    3.989791    4.282749
    4.600000    3.859838    4.420652    4.524340
    4.700000    3.961223    4.467874    4.645790
    4.800000    4.297464    4.484300    5.269145
    4.900000    4.770440    4.943864    5.371208
    5.000000    4.966672    5.006678    5.077437
    5.100000    5.079657    4.935730    5.392304
    5.200000    5.237116    4.846786    5.741723
    5.300000    5.363872    4.929282    5.793935
    5.400000    5.547839    4.812986    5.438558
    5.500000    5.646988    4.927985    5.605748
    5.600000    5.828963    4.809337    6.165662
    5.700000    6.435983    4.892291    6.852273
    5.800000    6.774150    5.261896    6.925386
    5.900000    6.575878    5.357095    6.874572
    6.000000    6.489407    5.178062    6.825518
    6.100000    6.772781    5.055907    6.830543
    6.200000    7.090001    5.463853    6.921465
    6.300000    7.133933    5.730376    7.171270
    6.400000    7.131358    5.477915    7.112865
    6.500000    6.903987    5.375971    7.172471
    6.600000    6.658243    5.295290    7.263132
    6.700000    6.714555    5.395407    7.217757
    6.800000    6.896147    5.677160    7.074731
    6.900000    7.185570    5.975886    6.931865
    7.000000    6.853741    6.028232    6.967142
    7.100000    6.361349    6.053213    6.758708
    7.200000    5.810299    5.818942    6.291340
    7.300000    5.655902    5.769405    6.032609
    7.400000    5.669005    5.695384    5.692761
    7.500000    5.120471    5.058344    5.280015
    7.600000    4.955908    4.905762    4.994197
    7.700000    4.826985    4.781362    4.759872
    7.800000    4.632494    4.665309    4.599948
    7.900000    4.318042    4.510707    4.251853
    8.000000    4.212123    4.273131    3.985030
    8.100000    4.276669    4.321548    3.750237
    8.200000    4.044862    4.164128    3.570755
    8.300000    3.603717    3.824255    3.348315
    8.400000    3.385114    3.706571    3.299396
    8.500000    3.136056    3.476137    3.084580
    8.600000    3.106687    3.322404    3.053682
    8.700000    3.108400    3.207810    2.976022
    8.800000    3.068679    3.139120    3.021453
    8.900000    2.840295    3.190160    2.984248
    9.000000    2.500423    3.103730    2.782490
    9.100000    2.389009    2.951168    2.673287
    9.200000    2.494434    2.901222    2.634336
    9.300000    2.536269    2.901171    2.621806
    9.400000    2.477036    2.757003    2.565064
    9.500000    2.363150    2.584243    2.442168
    9.600000    2.330118    2.632352    2.354852
    9.700000    2.329372    2.473681    2.206492
    9.800000    2.218147    2.323154    2.205803
    9.900000    2.100334    2.242328    2.251673
   10.000000    2.029606    2.102968    2.192811
   10.100000    2.059884    2.101832    2.225159
   10.200000    2.036208    2.182459    2.270677
   10.300000    2.043252    2.133302    2.179261
   10.500000    2.138174    2.101791    2.218516
   11.000000    2.513330    2.176228    2.015534
   11.500000    2.716549    2.256625    2.212848
   12.000000    2.286948    2.103704    2.127131
   12.500000    2.302287    2.060827    2.130455
   13.000000    2.351374    2.128151    2.230988
   13.500000    2.190980    2.185426    1.978103
   14.000000    1.895967    2.263738    1.869412
   14.500000    1.926766    2.117519    1.828367
   15.000000    1.957212    1.989074    1.913429
   15.500000    1.923455    1.763879    1.866834
   16.000000    1.803524    1.748204    1.845396
   16.500000    1.817058    1.574948    1.741863
   17.000000    1.575804    1.488016    1.603406
   17.500000    1.560773    1.523059    1.571748
   18.000000    1.409683    1.365364    1.417218
   18.500000    1.333707    1.211389    1.317175
   19.000000    1.336870    1.272459    1.320803
   19.500000    1.374793    1.179940    1.316148
   20.000000    1.281727    1.225983    1.243879
   20.500000    1.118565    1.082540    1.139340
   21.000000    1.021777    1.000234    1.061895
   21.500000    1.041250    0.983737    0.999794
   22.000000    0.973110    0.988058    1.013797
   22.500000    0.828040    0.958413    0.892358
   23.000000    0.903170    0.947212    0.941372
   23.500000    0.772682    0.845905    0.795991
```

Every transition under 30 eV was moved up by the 1.231 eV that brings the gap to HSE06's, with its dipole kept, and ε₁ was found again. That takes the mean static permittivity from 9.58 to 6.65, with principal values from 6.32 to 7.19.

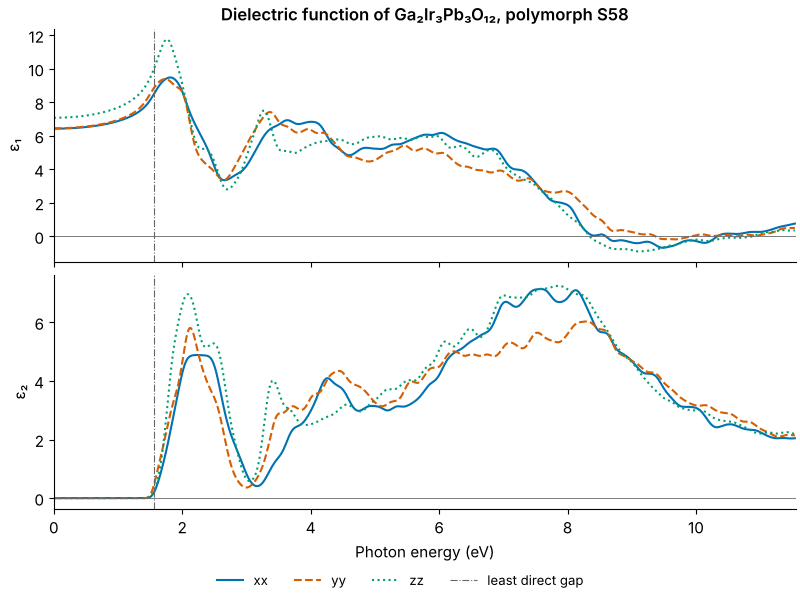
The real (top) and imaginary (bottom) diagonal parts of the dielectric tensor from independent transitions in r²SCAN+rVV10, moved up by 1.23 eV to HSE06's gap, smoothed by 0.05 eV.

The table gives the tensor that results, in the axes above, each value as a mean over 0.02 eV. The complex index is n + ik = √ε, the absorption coefficient is α = 4πk/λ, and the reflectance face on is |(√ε − 1)/(√ε + 1)|². In the table n, k and α are those of the mean of the tensor's diagonal, and R is the mean over its three principal polarisations.

| Energy (eV) | ε₁ xx | ε₁ yy | ε₁ zz | ε₁ xy | ε₁ xz | ε₁ yz | ε₂ xx | ε₂ yy | ε₂ zz | ε₂ xy | ε₂ xz | ε₂ yz | n | k | α (1/µm) | R (%) |
| --- | --- | --- | --- | --- | --- | --- | --- | --- | --- | --- | --- | --- | --- | --- | --- | --- |
| 0.0 | 6.42 | 6.45 | 7.07 | 0.07 | -0.06 | -0.28 | 0.00 | 0.00 | 0.00 | 0.00 | 0.00 | 0.00 | 2.578 | 0.000 | 0.00 | 19.4 |
| 0.5 | 6.52 | 6.55 | 7.20 | 0.07 | -0.06 | -0.29 | 0.00 | 0.00 | 0.00 | 0.00 | 0.00 | 0.00 | 2.599 | 0.000 | 0.00 | 19.7 |
| 0.6 | 6.56 | 6.60 | 7.26 | 0.07 | -0.06 | -0.29 | 0.00 | 0.00 | 0.00 | 0.00 | 0.00 | 0.00 | 2.609 | 0.000 | 0.00 | 19.9 |
| 0.7 | 6.62 | 6.66 | 7.34 | 0.07 | -0.06 | -0.30 | 0.00 | 0.00 | 0.00 | 0.00 | 0.00 | 0.00 | 2.621 | 0.000 | 0.00 | 20.0 |
| 0.8 | 6.69 | 6.73 | 7.43 | 0.07 | -0.06 | -0.31 | 0.00 | 0.00 | 0.00 | 0.00 | 0.00 | 0.00 | 2.636 | 0.000 | 0.00 | 20.2 |
| 0.9 | 6.77 | 6.83 | 7.54 | 0.07 | -0.06 | -0.32 | 0.00 | 0.00 | 0.00 | 0.00 | 0.00 | 0.00 | 2.655 | 0.000 | 0.00 | 20.5 |
| 1.0 | 6.87 | 6.94 | 7.68 | 0.07 | -0.06 | -0.33 | 0.00 | 0.00 | 0.00 | 0.00 | 0.00 | 0.00 | 2.677 | 0.000 | 0.00 | 20.8 |
| 1.1 | 7.00 | 7.08 | 7.86 | 0.07 | -0.07 | -0.35 | 0.00 | 0.00 | 0.00 | 0.00 | 0.00 | 0.00 | 2.704 | 0.000 | 0.00 | 21.1 |
| 1.2 | 7.16 | 7.27 | 8.08 | 0.07 | -0.07 | -0.37 | 0.00 | 0.00 | 0.00 | 0.00 | 0.00 | 0.00 | 2.739 | 0.000 | 0.00 | 21.6 |
| 1.3 | 7.36 | 7.51 | 8.37 | 0.07 | -0.07 | -0.40 | 0.00 | 0.00 | 0.00 | 0.00 | 0.00 | 0.00 | 2.784 | 0.000 | 0.00 | 22.2 |
| 1.4 | 7.65 | 7.89 | 8.77 | 0.06 | -0.06 | -0.45 | 0.00 | 0.00 | 0.00 | 0.00 | 0.00 | 0.00 | 2.847 | 0.000 | 0.00 | 23.0 |
| 1.5 | 8.09 | 8.49 | 9.41 | 0.07 | -0.04 | -0.54 | 0.00 | 0.00 | 0.00 | 0.00 | 0.00 | 0.00 | 2.944 | 0.000 | 0.00 | 24.2 |
| 1.6 | 8.78 | 9.11 | 10.39 | 0.18 | -0.07 | -0.53 | 0.34 | 0.82 | 0.42 | 0.02 | 0.14 | -0.20 | 3.071 | 0.086 | 1.40 | 25.9 |
| 1.7 | 9.29 | 9.40 | 11.58 | -0.03 | -0.35 | -0.37 | 1.14 | 1.72 | 1.56 | 0.24 | 0.12 | -0.15 | 3.185 | 0.231 | 3.98 | 27.4 |
| 1.8 | 9.54 | 9.35 | 11.87 | -0.37 | -0.37 | -0.50 | 2.09 | 2.80 | 3.96 | -0.10 | -0.25 | 0.03 | 3.234 | 0.456 | 8.31 | 28.5 |
| 1.9 | 9.36 | 8.89 | 10.49 | -0.04 | -0.06 | -0.82 | 3.22 | 3.53 | 5.63 | -0.51 | -0.45 | 0.08 | 3.163 | 0.652 | 12.56 | 28.7 |
| 2.0 | 8.74 | 8.81 | 9.20 | 0.26 | 0.37 | -1.33 | 4.34 | 4.55 | 6.68 | -0.43 | -0.21 | -0.34 | 3.101 | 0.837 | 16.96 | 29.2 |
| 2.1 | 7.53 | 7.22 | 7.27 | 0.42 | 0.24 | -1.13 | 4.86 | 6.05 | 7.05 | -0.37 | 0.35 | -1.26 | 2.899 | 1.032 | 21.97 | 28.6 |
| 2.2 | 6.67 | 5.19 | 5.61 | 0.67 | -0.33 | -0.36 | 4.89 | 5.43 | 6.50 | -0.32 | 0.38 | -1.37 | 2.637 | 1.063 | 23.69 | 26.6 |
| 2.3 | 5.95 | 4.56 | 5.14 | 1.03 | -0.49 | -0.17 | 4.87 | 4.49 | 5.17 | 0.06 | -0.08 | -1.29 | 2.483 | 0.975 | 22.74 | 24.1 |
| 2.4 | 5.21 | 4.21 | 5.26 | 0.88 | -0.30 | 0.24 | 4.87 | 3.87 | 5.16 | 0.80 | -0.30 | -1.35 | 2.411 | 0.961 | 23.38 | 23.0 |
| 2.5 | 4.13 | 3.89 | 4.56 | 0.10 | -0.16 | 0.49 | 4.63 | 3.46 | 5.35 | 1.08 | -0.36 | -1.13 | 2.272 | 0.985 | 24.97 | 22.1 |
| 2.6 | 3.34 | 3.34 | 3.24 | -0.41 | 0.06 | 0.75 | 3.57 | 2.75 | 4.87 | 0.60 | -0.35 | -1.04 | 2.036 | 0.916 | 24.15 | 19.6 |
| 2.7 | 3.35 | 3.39 | 2.67 | -0.30 | 0.10 | 0.99 | 2.55 | 1.59 | 3.30 | 0.22 | -0.21 | -0.75 | 1.889 | 0.657 | 17.97 | 15.3 |
| 2.8 | 3.61 | 4.02 | 3.08 | -0.24 | 0.14 | 1.08 | 1.91 | 0.82 | 2.09 | 0.13 | -0.19 | -0.46 | 1.934 | 0.415 | 11.78 | 12.8 |
| 2.9 | 3.79 | 4.72 | 3.66 | -0.14 | 0.17 | 1.09 | 1.39 | 0.47 | 1.19 | 0.04 | -0.06 | -0.20 | 2.029 | 0.251 | 7.36 | 12.3 |
| 3.0 | 4.16 | 5.45 | 4.73 | -0.09 | 0.08 | 1.07 | 0.80 | 0.32 | 0.56 | 0.07 | -0.02 | -0.02 | 2.190 | 0.128 | 3.90 | 13.9 |
| 3.1 | 4.83 | 6.16 | 5.89 | -0.09 | 0.10 | 1.17 | 0.43 | 0.47 | 0.60 | 0.06 | -0.09 | 0.14 | 2.374 | 0.106 | 3.32 | 16.5 |
| 3.2 | 5.53 | 6.76 | 7.16 | -0.04 | 0.24 | 1.38 | 0.38 | 0.79 | 1.11 | 0.07 | 0.03 | 0.47 | 2.551 | 0.149 | 4.84 | 19.0 |
| 3.3 | 6.17 | 7.33 | 7.71 | -0.15 | 0.07 | 1.32 | 0.66 | 1.38 | 3.09 | 0.20 | 0.33 | 1.31 | 2.678 | 0.320 | 10.70 | 21.3 |
| 3.4 | 6.50 | 7.50 | 6.21 | -0.43 | -0.33 | 0.49 | 1.10 | 2.38 | 4.20 | -0.04 | 0.13 | 1.85 | 2.640 | 0.485 | 16.71 | 22.1 |
| 3.5 | 6.63 | 6.77 | 5.06 | -0.16 | -0.19 | -0.45 | 1.38 | 2.98 | 3.65 | -0.43 | -0.21 | 1.64 | 2.536 | 0.527 | 18.70 | 21.5 |
| 3.6 | 6.96 | 6.62 | 5.13 | 0.21 | 0.03 | -0.68 | 1.73 | 2.87 | 3.06 | -0.30 | -0.19 | 1.04 | 2.548 | 0.501 | 18.30 | 21.2 |
| 3.7 | 6.87 | 6.37 | 5.00 | 0.25 | 0.08 | -0.72 | 2.34 | 3.21 | 3.03 | -0.04 | -0.05 | 0.83 | 2.529 | 0.565 | 21.20 | 21.2 |
| 3.8 | 6.66 | 6.13 | 4.99 | 0.12 | 0.03 | -0.78 | 2.45 | 3.04 | 2.59 | 0.06 | -0.02 | 0.57 | 2.494 | 0.540 | 20.81 | 20.4 |
| 3.9 | 6.77 | 6.34 | 5.28 | 0.03 | 0.02 | -0.62 | 2.59 | 2.98 | 2.48 | 0.05 | 0.02 | 0.43 | 2.533 | 0.530 | 20.95 | 20.7 |
| 4.0 | 6.85 | 6.42 | 5.46 | -0.04 | -0.12 | -0.65 | 2.96 | 3.48 | 2.51 | -0.03 | 0.02 | 0.54 | 2.566 | 0.581 | 23.57 | 21.4 |
| 4.1 | 6.81 | 6.08 | 5.61 | 0.01 | -0.10 | -0.83 | 3.43 | 3.55 | 2.60 | -0.14 | -0.17 | 0.46 | 2.560 | 0.623 | 25.90 | 21.7 |
| 4.2 | 6.41 | 6.25 | 5.68 | 0.14 | 0.06 | -0.93 | 4.05 | 3.76 | 2.73 | -0.15 | -0.15 | 0.31 | 2.566 | 0.685 | 29.16 | 22.2 |
| 4.3 | 5.62 | 5.90 | 5.70 | 0.14 | 0.11 | -0.97 | 4.09 | 4.23 | 2.80 | -0.03 | -0.08 | 0.12 | 2.507 | 0.739 | 32.22 | 22.0 |
| 4.4 | 5.34 | 5.49 | 5.79 | 0.07 | 0.11 | -0.89 | 3.84 | 4.32 | 2.93 | -0.05 | 0.04 | -0.01 | 2.470 | 0.748 | 33.35 | 21.7 |
| 4.5 | 5.02 | 4.98 | 5.76 | 0.06 | 0.01 | -0.93 | 3.75 | 4.35 | 3.16 | -0.20 | 0.10 | -0.03 | 2.420 | 0.776 | 35.38 | 21.4 |
| 4.6 | 4.78 | 4.73 | 5.50 | 0.31 | -0.08 | -0.98 | 3.33 | 3.95 | 3.20 | -0.26 | 0.06 | -0.24 | 2.356 | 0.741 | 34.54 | 20.3 |
| 4.7 | 5.00 | 4.71 | 5.50 | 0.46 | -0.12 | -0.84 | 2.96 | 3.87 | 3.00 | -0.05 | 0.02 | -0.40 | 2.357 | 0.695 | 33.12 | 19.8 |
| 4.8 | 5.28 | 4.56 | 5.74 | 0.38 | -0.17 | -0.77 | 3.00 | 3.76 | 2.93 | 0.15 | -0.05 | -0.45 | 2.377 | 0.679 | 33.04 | 19.9 |
| 4.9 | 5.28 | 4.44 | 5.93 | 0.27 | -0.12 | -0.66 | 3.16 | 3.52 | 3.18 | 0.16 | -0.15 | -0.54 | 2.385 | 0.689 | 34.22 | 20.0 |
| 5.0 | 5.23 | 4.53 | 5.93 | 0.26 | -0.12 | -0.60 | 3.14 | 3.26 | 3.32 | 0.21 | -0.17 | -0.58 | 2.386 | 0.679 | 34.39 | 19.9 |
| 5.1 | 5.19 | 4.77 | 5.99 | 0.13 | -0.03 | -0.42 | 3.10 | 3.09 | 3.56 | 0.22 | -0.31 | -0.63 | 2.403 | 0.677 | 34.99 | 20.1 |
| 5.2 | 5.34 | 5.05 | 5.81 | 0.12 | 0.15 | -0.34 | 2.94 | 3.23 | 3.74 | 0.16 | -0.22 | -0.52 | 2.422 | 0.682 | 35.95 | 20.4 |
| 5.3 | 5.51 | 5.08 | 5.78 | 0.11 | 0.12 | -0.31 | 3.12 | 3.32 | 3.68 | 0.15 | -0.09 | -0.44 | 2.437 | 0.692 | 37.19 | 20.7 |
| 5.4 | 5.48 | 5.36 | 5.90 | 0.10 | 0.05 | -0.47 | 3.12 | 3.37 | 3.84 | 0.13 | -0.05 | -0.37 | 2.463 | 0.699 | 38.26 | 21.0 |
| 5.5 | 5.67 | 5.44 | 5.80 | 0.09 | -0.02 | -0.54 | 3.13 | 3.91 | 4.05 | 0.12 | -0.11 | -0.64 | 2.488 | 0.743 | 41.42 | 21.7 |
| 5.6 | 5.82 | 5.04 | 5.74 | 0.09 | -0.01 | -0.32 | 3.26 | 3.99 | 3.98 | 0.12 | -0.18 | -0.76 | 2.471 | 0.758 | 43.03 | 21.7 |
| 5.7 | 5.99 | 5.22 | 6.02 | 0.02 | 0.02 | -0.20 | 3.44 | 3.90 | 4.12 | 0.05 | -0.26 | -0.74 | 2.514 | 0.760 | 43.90 | 22.2 |
| 5.8 | 6.10 | 5.26 | 5.92 | 0.12 | 0.12 | -0.11 | 3.76 | 4.30 | 4.51 | -0.12 | -0.39 | -0.75 | 2.538 | 0.826 | 48.54 | 23.1 |
| 5.9 | 6.01 | 4.96 | 5.93 | 0.40 | 0.42 | 0.10 | 3.96 | 4.48 | 4.55 | -0.09 | -0.39 | -0.80 | 2.524 | 0.858 | 51.32 | 23.4 |
| 6.0 | 6.19 | 4.95 | 6.03 | 0.47 | 0.57 | 0.37 | 4.15 | 4.42 | 5.07 | 0.21 | -0.12 | -0.52 | 2.553 | 0.891 | 54.16 | 24.0 |
| 6.1 | 6.13 | 4.98 | 5.45 | 0.31 | 0.50 | 0.16 | 4.66 | 4.82 | 5.44 | 0.30 | 0.15 | -0.16 | 2.545 | 0.977 | 60.39 | 24.7 |
| 6.2 | 5.86 | 4.57 | 5.22 | 0.28 | 0.28 | -0.06 | 4.91 | 5.02 | 5.12 | 0.32 | 0.17 | -0.34 | 2.495 | 1.005 | 63.18 | 24.6 |
| 6.3 | 5.66 | 4.23 | 5.43 | 0.26 | 0.34 | 0.22 | 5.04 | 4.98 | 5.26 | 0.36 | 0.04 | -0.36 | 2.482 | 1.026 | 65.54 | 24.7 |
| 6.4 | 5.59 | 4.17 | 5.33 | 0.17 | 0.54 | 0.17 | 5.17 | 4.81 | 5.64 | 0.51 | 0.17 | 0.13 | 2.477 | 1.051 | 68.15 | 24.9 |
| 6.5 | 5.42 | 4.09 | 4.86 | -0.07 | 0.43 | -0.51 | 5.37 | 4.94 | 5.85 | 0.41 | 0.59 | 0.15 | 2.449 | 1.099 | 72.44 | 25.2 |
| 6.6 | 5.32 | 3.92 | 4.68 | -0.02 | 0.03 | -0.58 | 5.47 | 4.84 | 5.51 | 0.19 | 0.56 | -0.51 | 2.415 | 1.092 | 73.03 | 24.8 |
| 6.7 | 5.17 | 3.95 | 5.02 | 0.16 | -0.09 | -0.27 | 5.63 | 4.89 | 5.51 | 0.19 | 0.40 | -0.65 | 2.433 | 1.098 | 74.58 | 25.0 |
| 6.8 | 5.22 | 3.76 | 5.21 | 0.18 | -0.08 | -0.05 | 5.72 | 4.88 | 5.99 | 0.36 | 0.21 | -0.62 | 2.450 | 1.128 | 77.78 | 25.5 |
| 6.9 | 5.23 | 3.91 | 5.01 | 0.08 | 0.08 | -0.04 | 6.23 | 4.81 | 6.66 | 0.38 | 0.21 | -0.48 | 2.477 | 1.191 | 83.32 | 26.5 |
| 7.0 | 4.68 | 3.92 | 4.26 | 0.14 | 0.04 | -0.07 | 6.75 | 5.18 | 6.98 | 0.34 | 0.40 | -0.52 | 2.440 | 1.291 | 91.60 | 27.5 |
| 7.1 | 4.10 | 3.57 | 3.90 | 0.20 | -0.13 | -0.01 | 6.64 | 5.34 | 6.84 | 0.54 | 0.36 | -0.54 | 2.369 | 1.325 | 95.33 | 27.5 |
| 7.2 | 3.97 | 3.31 | 3.62 | -0.03 | -0.15 | 0.05 | 6.48 | 5.23 | 6.84 | 0.72 | 0.27 | -0.49 | 2.324 | 1.330 | 97.03 | 27.3 |
| 7.3 | 3.95 | 3.34 | 3.43 | -0.30 | -0.12 | -0.01 | 6.68 | 5.06 | 6.85 | 0.65 | 0.26 | -0.46 | 2.316 | 1.338 | 98.97 | 27.4 |
| 7.4 | 3.66 | 3.53 | 3.27 | -0.40 | -0.10 | -0.02 | 7.00 | 5.30 | 6.86 | 0.43 | 0.25 | -0.53 | 2.320 | 1.377 | 103.24 | 28.1 |
| 7.5 | 3.16 | 3.18 | 3.07 | -0.33 | -0.11 | 0.02 | 7.13 | 5.70 | 7.10 | 0.31 | 0.42 | -0.60 | 2.289 | 1.451 | 110.31 | 29.0 |
| 7.6 | 2.77 | 2.74 | 2.66 | -0.34 | -0.40 | 0.08 | 7.14 | 5.57 | 7.14 | 0.35 | 0.36 | -0.59 | 2.222 | 1.489 | 114.71 | 29.3 |
| 7.7 | 2.24 | 2.66 | 2.40 | -0.46 | -0.35 | 0.07 | 7.05 | 5.40 | 7.16 | 0.21 | 0.17 | -0.69 | 2.169 | 1.507 | 117.59 | 29.4 |
| 7.8 | 2.05 | 2.58 | 2.07 | -0.32 | -0.37 | 0.24 | 6.70 | 5.34 | 7.23 | 0.06 | 0.17 | -0.84 | 2.125 | 1.511 | 119.47 | 29.3 |
| 7.9 | 2.00 | 2.69 | 1.67 | -0.25 | -0.32 | 0.52 | 6.69 | 5.31 | 7.25 | 0.12 | 0.06 | -0.80 | 2.107 | 1.522 | 121.89 | 29.6 |
| 8.0 | 1.91 | 2.70 | 1.26 | -0.24 | -0.23 | 0.68 | 6.79 | 5.60 | 7.13 | 0.07 | 0.15 | -0.60 | 2.092 | 1.556 | 126.13 | 30.3 |
| 8.1 | 1.47 | 2.45 | 0.98 | -0.11 | -0.45 | 0.76 | 7.15 | 5.92 | 6.97 | 0.11 | 0.27 | -0.45 | 2.063 | 1.619 | 132.90 | 31.4 |
| 8.2 | 0.67 | 2.01 | 0.70 | -0.16 | -0.60 | 0.86 | 6.99 | 6.01 | 6.96 | 0.28 | -0.03 | -0.21 | 1.985 | 1.676 | 139.30 | 32.6 |
| 8.3 | 0.24 | 1.70 | 0.19 | -0.31 | -0.45 | 0.75 | 6.51 | 6.05 | 6.85 | 0.26 | -0.16 | 0.10 | 1.899 | 1.703 | 143.24 | 33.2 |
| 8.4 | -0.01 | 1.21 | -0.23 | -0.35 | -0.37 | 0.52 | 6.00 | 5.94 | 6.44 | 0.19 | -0.20 | 0.21 | 1.797 | 1.705 | 145.13 | 33.3 |
| 8.5 | 0.14 | 1.06 | -0.39 | -0.38 | -0.29 | 0.32 | 5.61 | 5.72 | 6.09 | 0.11 | -0.14 | 0.28 | 1.744 | 1.665 | 143.45 | 32.5 |
| 8.6 | 0.03 | 0.68 | -0.60 | -0.31 | -0.43 | 0.07 | 5.70 | 5.77 | 5.79 | 0.04 | -0.18 | 0.12 | 1.702 | 1.692 | 147.46 | 33.3 |
| 8.7 | -0.34 | 0.23 | -0.76 | -0.23 | -0.31 | 0.11 | 5.30 | 5.27 | 5.41 | 0.10 | -0.40 | -0.09 | 1.588 | 1.677 | 147.87 | 33.4 |
| 8.8 | -0.21 | 0.40 | -0.76 | -0.34 | -0.11 | 0.25 | 4.98 | 4.90 | 5.07 | 0.23 | -0.36 | -0.15 | 1.548 | 1.609 | 143.52 | 31.9 |
| 8.9 | -0.27 | 0.33 | -0.76 | -0.53 | -0.04 | 0.33 | 4.88 | 4.84 | 4.82 | 0.13 | -0.18 | -0.04 | 1.520 | 1.594 | 143.81 | 31.9 |
| 9.0 | -0.37 | 0.27 | -0.82 | -0.52 | -0.24 | 0.30 | 4.69 | 4.68 | 4.67 | -0.05 | -0.11 | 0.07 | 1.481 | 1.581 | 144.21 | 32.0 |
| 9.1 | -0.44 | 0.16 | -0.93 | -0.50 | -0.26 | 0.18 | 4.41 | 4.57 | 4.35 | -0.12 | -0.34 | 0.12 | 1.425 | 1.559 | 143.83 | 32.0 |
| 9.2 | -0.32 | 0.09 | -0.88 | -0.49 | -0.05 | 0.09 | 4.23 | 4.34 | 4.08 | -0.26 | -0.38 | 0.06 | 1.390 | 1.517 | 141.44 | 31.1 |
| 9.3 | -0.34 | 0.15 | -0.84 | -0.34 | 0.00 | 0.07 | 4.26 | 4.29 | 3.82 | -0.39 | -0.24 | -0.04 | 1.377 | 1.497 | 141.09 | 30.6 |
| 9.4 | -0.61 | -0.09 | -0.76 | -0.20 | -0.04 | 0.15 | 4.14 | 4.25 | 3.62 | -0.36 | -0.23 | -0.09 | 1.331 | 1.503 | 143.22 | 31.1 |
| 9.5 | -0.71 | -0.19 | -0.66 | -0.12 | -0.01 | 0.18 | 3.72 | 3.91 | 3.39 | -0.31 | -0.24 | -0.04 | 1.262 | 1.454 | 139.99 | 30.4 |
| 9.6 | -0.60 | -0.16 | -0.53 | -0.12 | 0.02 | 0.18 | 3.47 | 3.77 | 3.33 | -0.25 | -0.19 | -0.04 | 1.249 | 1.411 | 137.26 | 29.3 |
| 9.7 | -0.51 | -0.20 | -0.52 | -0.12 | -0.01 | 0.17 | 3.20 | 3.54 | 3.14 | -0.30 | -0.17 | -0.02 | 1.206 | 1.365 | 134.22 | 28.5 |
| 9.8 | -0.29 | -0.11 | -0.34 | -0.05 | 0.00 | 0.20 | 3.10 | 3.36 | 3.06 | -0.32 | -0.17 | -0.06 | 1.212 | 1.309 | 130.07 | 26.7 |
| 9.9 | -0.23 | -0.03 | -0.28 | 0.05 | -0.02 | 0.26 | 3.12 | 3.23 | 2.99 | -0.33 | -0.16 | 0.02 | 1.212 | 1.285 | 128.91 | 26.0 |
| 10.0 | -0.27 | 0.06 | -0.18 | 0.14 | 0.00 | 0.21 | 3.10 | 3.15 | 3.00 | -0.24 | -0.18 | 0.10 | 1.215 | 1.268 | 128.52 | 25.4 |
| 10.1 | -0.40 | 0.14 | -0.24 | 0.15 | -0.01 | 0.19 | 2.93 | 3.16 | 3.02 | -0.13 | -0.15 | 0.12 | 1.199 | 1.267 | 129.66 | 25.7 |
| 10.2 | -0.37 | 0.03 | -0.31 | 0.10 | -0.04 | 0.09 | 2.60 | 3.17 | 2.85 | -0.09 | -0.21 | 0.18 | 1.154 | 1.245 | 128.66 | 25.6 |
| 10.3 | -0.08 | 0.02 | -0.21 | 0.12 | 0.06 | 0.04 | 2.38 | 2.99 | 2.70 | -0.07 | -0.22 | 0.12 | 1.140 | 1.180 | 123.15 | 23.6 |
| 10.4 | 0.14 | 0.08 | -0.13 | 0.11 | 0.06 | 0.01 | 2.46 | 2.91 | 2.65 | 0.00 | -0.14 | 0.13 | 1.163 | 1.151 | 121.28 | 22.5 |
| 10.5 | 0.17 | 0.09 | -0.08 | 0.04 | 0.01 | -0.06 | 2.52 | 2.90 | 2.62 | 0.05 | -0.12 | 0.10 | 1.171 | 1.145 | 121.88 | 22.2 |
| 10.6 | 0.13 | -0.02 | -0.09 | -0.02 | -0.02 | -0.09 | 2.50 | 2.82 | 2.59 | 0.03 | -0.16 | 0.03 | 1.150 | 1.147 | 123.20 | 22.5 |
| 10.7 | 0.15 | 0.03 | -0.10 | -0.05 | 0.00 | -0.10 | 2.39 | 2.61 | 2.48 | -0.01 | -0.19 | -0.04 | 1.123 | 1.110 | 120.43 | 21.7 |
| 10.8 | 0.24 | 0.13 | -0.05 | -0.03 | 0.05 | -0.05 | 2.33 | 2.62 | 2.38 | -0.07 | -0.22 | -0.10 | 1.131 | 1.082 | 118.39 | 20.8 |
| 10.9 | 0.27 | 0.02 | 0.00 | 0.04 | 0.09 | 0.01 | 2.34 | 2.55 | 2.25 | -0.05 | -0.17 | -0.11 | 1.113 | 1.068 | 117.98 | 20.5 |
| 11.0 | 0.25 | 0.08 | 0.18 | 0.03 | 0.07 | 0.01 | 2.26 | 2.36 | 2.18 | 0.02 | -0.14 | -0.08 | 1.105 | 1.025 | 114.29 | 19.3 |
| 11.1 | 0.32 | 0.16 | 0.26 | -0.04 | 0.06 | 0.01 | 2.13 | 2.27 | 2.25 | 0.03 | -0.14 | -0.12 | 1.113 | 0.998 | 112.23 | 18.4 |
| 11.2 | 0.43 | 0.22 | 0.26 | -0.06 | 0.05 | 0.07 | 2.05 | 2.15 | 2.22 | -0.04 | -0.14 | -0.12 | 1.109 | 0.964 | 109.42 | 17.5 |
| 11.3 | 0.57 | 0.41 | 0.36 | 0.01 | 0.02 | 0.08 | 2.04 | 2.07 | 2.19 | -0.06 | -0.14 | -0.10 | 1.140 | 0.922 | 105.63 | 16.0 |
| 11.4 | 0.62 | 0.50 | 0.36 | 0.02 | 0.02 | 0.10 | 2.05 | 2.17 | 2.28 | -0.01 | -0.18 | -0.11 | 1.166 | 0.929 | 107.39 | 16.0 |
| 11.5 | 0.74 | 0.49 | 0.33 | -0.01 | 0.03 | 0.14 | 2.03 | 2.15 | 2.20 | 0.00 | -0.20 | -0.05 | 1.164 | 0.914 | 106.48 | 15.6 |
| 12.0 | 0.98 | 0.67 | 0.48 | -0.01 | 0.21 | -0.02 | 2.32 | 2.25 | 2.07 | 0.00 | -0.21 | 0.01 | 1.232 | 0.898 | 109.24 | 15.0 |
| 12.5 | 1.02 | 0.75 | 0.65 | -0.03 | 0.33 | 0.13 | 2.43 | 2.42 | 2.13 | -0.07 | -0.03 | -0.05 | 1.278 | 0.909 | 115.21 | 15.3 |
| 13.0 | 0.56 | 0.59 | 0.57 | -0.10 | 0.11 | 0.08 | 2.27 | 2.11 | 2.09 | 0.02 | -0.10 | -0.03 | 1.184 | 0.911 | 120.06 | 15.5 |
| 13.5 | 0.64 | 0.72 | 0.60 | -0.07 | 0.16 | -0.01 | 2.30 | 2.05 | 2.01 | -0.04 | 0.09 | -0.06 | 1.197 | 0.884 | 120.97 | 14.7 |
| 14.0 | 0.59 | 0.74 | 0.63 | 0.00 | 0.15 | 0.16 | 2.41 | 2.09 | 2.21 | 0.04 | 0.13 | -0.11 | 1.222 | 0.916 | 129.92 | 15.4 |
| 14.5 | 0.41 | 0.69 | 0.48 | -0.07 | 0.20 | 0.10 | 2.27 | 2.04 | 2.13 | -0.05 | 0.18 | 0.00 | 1.170 | 0.917 | 134.81 | 15.9 |
| 15.0 | 0.29 | 0.64 | 0.46 | 0.03 | 0.01 | 0.16 | 1.99 | 2.28 | 1.94 | -0.02 | 0.13 | 0.05 | 1.136 | 0.911 | 138.52 | 15.9 |
| 15.5 | 0.43 | 0.35 | 0.50 | 0.03 | -0.05 | 0.04 | 1.89 | 2.28 | 1.87 | -0.06 | 0.13 | 0.03 | 1.114 | 0.902 | 141.77 | 15.6 |
| 16.0 | 0.40 | 0.23 | 0.51 | 0.04 | -0.09 | -0.02 | 2.01 | 2.11 | 1.96 | -0.01 | -0.05 | 0.14 | 1.106 | 0.917 | 148.65 | 16.2 |
| 16.5 | 0.30 | 0.16 | 0.40 | 0.06 | 0.03 | -0.08 | 2.01 | 1.84 | 1.85 | -0.02 | 0.04 | -0.02 | 1.050 | 0.904 | 151.17 | 16.4 |
| 17.0 | 0.23 | 0.19 | 0.35 | -0.04 | -0.02 | -0.14 | 1.89 | 1.72 | 1.90 | 0.01 | 0.06 | 0.00 | 1.028 | 0.893 | 153.93 | 16.3 |
| 17.5 | 0.20 | 0.15 | 0.25 | -0.02 | -0.05 | -0.04 | 1.83 | 1.58 | 1.81 | -0.05 | 0.04 | -0.07 | 0.988 | 0.881 | 156.29 | 16.5 |
| 18.0 | 0.12 | 0.18 | 0.13 | 0.11 | -0.01 | -0.04 | 1.63 | 1.57 | 1.74 | -0.09 | -0.03 | -0.14 | 0.946 | 0.868 | 158.37 | 16.6 |
| 18.5 | 0.12 | 0.18 | 0.13 | 0.10 | -0.02 | 0.03 | 1.54 | 1.59 | 1.62 | 0.07 | -0.08 | -0.08 | 0.929 | 0.850 | 159.42 | 16.4 |
| 19.0 | 0.04 | 0.07 | 0.05 | 0.07 | 0.04 | 0.06 | 1.54 | 1.49 | 1.52 | 0.10 | 0.00 | -0.05 | 0.887 | 0.855 | 164.69 | 17.4 |
| 19.5 | 0.09 | 0.09 | 0.12 | -0.01 | 0.01 | 0.03 | 1.35 | 1.31 | 1.36 | 0.06 | 0.02 | -0.04 | 0.850 | 0.788 | 155.67 | 15.9 |
| 20.0 | 0.16 | 0.17 | 0.11 | -0.04 | -0.02 | 0.05 | 1.30 | 1.25 | 1.31 | 0.08 | -0.03 | -0.09 | 0.849 | 0.757 | 153.47 | 14.9 |
| 20.5 | 0.12 | 0.14 | 0.11 | -0.04 | 0.06 | 0.08 | 1.44 | 1.19 | 1.33 | 0.05 | 0.02 | -0.09 | 0.851 | 0.774 | 160.80 | 15.4 |
| 21.0 | 0.04 | 0.18 | 0.08 | -0.07 | 0.02 | 0.10 | 1.39 | 1.16 | 1.29 | 0.02 | 0.07 | -0.05 | 0.831 | 0.770 | 163.96 | 15.8 |
| 21.5 | -0.03 | 0.11 | 0.03 | 0.00 | -0.02 | 0.11 | 1.20 | 1.11 | 1.16 | 0.01 | 0.03 | -0.06 | 0.772 | 0.749 | 163.31 | 16.6 |
| 22.0 | 0.00 | 0.13 | 0.05 | -0.04 | -0.03 | 0.12 | 1.08 | 1.06 | 1.09 | 0.01 | 0.01 | -0.03 | 0.756 | 0.713 | 159.05 | 15.9 |
| 22.5 | 0.05 | 0.20 | 0.08 | -0.04 | -0.03 | 0.14 | 1.07 | 1.02 | 1.03 | -0.02 | 0.02 | -0.01 | 0.760 | 0.684 | 155.98 | 14.9 |
| 23.0 | -0.04 | 0.19 | 0.07 | -0.02 | -0.03 | 0.12 | 1.06 | 1.03 | 1.03 | -0.01 | 0.02 | 0.05 | 0.746 | 0.696 | 162.28 | 15.8 |
| 23.5 | -0.03 | 0.15 | 0.07 | 0.00 | -0.06 | 0.11 | 0.90 | 1.00 | 0.96 | -0.01 | -0.01 | 0.09 | 0.713 | 0.667 | 158.82 | 16.1 |
| 24.0 | 0.06 | 0.17 | 0.05 | -0.03 | -0.02 | 0.04 | 0.85 | 0.88 | 0.88 | -0.03 | -0.02 | 0.07 | 0.697 | 0.624 | 151.88 | 14.9 |
| 24.5 | -0.03 | 0.05 | -0.03 | -0.02 | -0.01 | 0.02 | 0.88 | 0.95 | 0.89 | -0.03 | -0.01 | 0.05 | 0.672 | 0.674 | 167.39 | 17.4 |
| 25.0 | -0.01 | 0.09 | 0.02 | -0.01 | -0.01 | 0.03 | 0.72 | 0.79 | 0.72 | -0.02 | -0.02 | 0.07 | 0.623 | 0.598 | 151.52 | 16.9 |

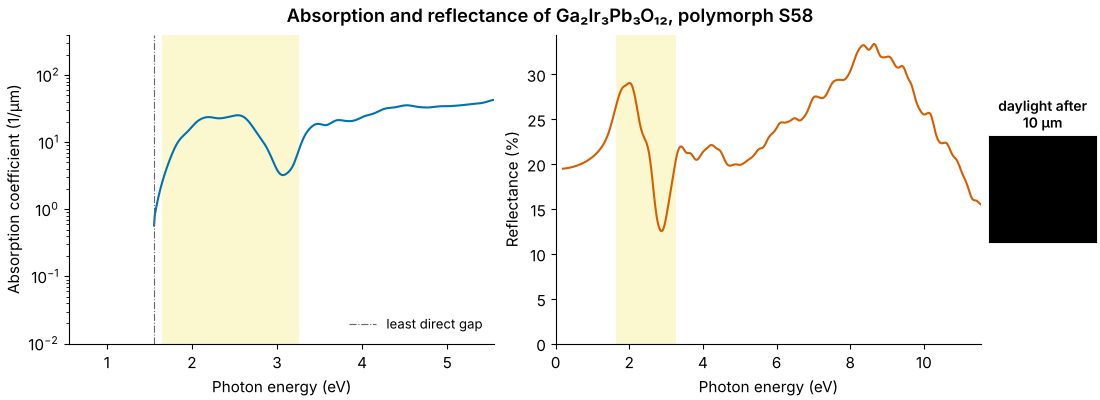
The absorption coefficient of the mean permittivity (left), and the reflectance face on as a mean over polarisations, smoothed by 0.05 eV (middle), moved up by 1.23 eV to HSE06's gap. Yellow marks the visible range. The square is the colour of daylight after 10 µm of the crystal, with no loss to reflection.

Daylight that has passed 10 µm of the crystal has the CIELAB coordinates L* 0, a* 0, b* 0, which is black. With no shift it has L* 0, a* 0, b* 0, which is black. Daylight and the eye are the CIE's standards, D65 and the observer of 1931.

These are the most prominent peaks of the mean ε₂ between bands below 12 eV, after smoothing by 0.1 eV. The shares are those of the transitions within 0.25 eV of each, by the shells on which they start and end.

| Energy (eV) | ε₂ | Largest shares |
| --- | --- | --- |
| 2.14 | 5.55 | Ir d → Ir d 39%, O p → Ir d 21% and Ir d → O p 16% |
| 8.14 | 6.61 | O p → Ir d 26%, O p → O p 18% and O p → Pb p 14% |

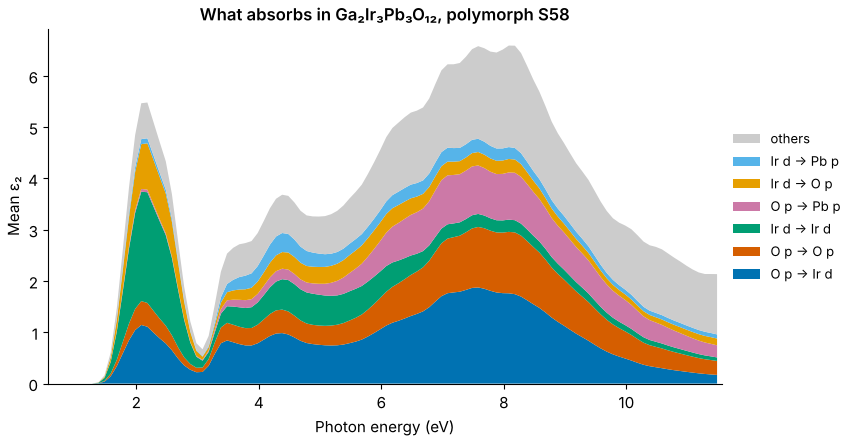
The mean ε₂, moved up by 1.23 eV to HSE06's gap, smoothed by 0.1 eV and split by the shells on which its transitions start and end. The shares are those at the coarser mesh's points, by the states' weights in the atoms' spheres.

#### Energy loss and films

A fast electron loses energy in proportion to −Im(1/ε), which peaks at a plasmon, where ε₁ passes through zero. A peak at which ε₁ stays far from zero comes from transitions between bands, and the main plasmon can lie above the range shown. Local fields, which are left out, move such peaks, and transitions above 30 eV count here only by their static part. The curve is highest near the end of its range, and isn't reliable there, since local fields can damp such a rise strongly and the calculated bands are running out.

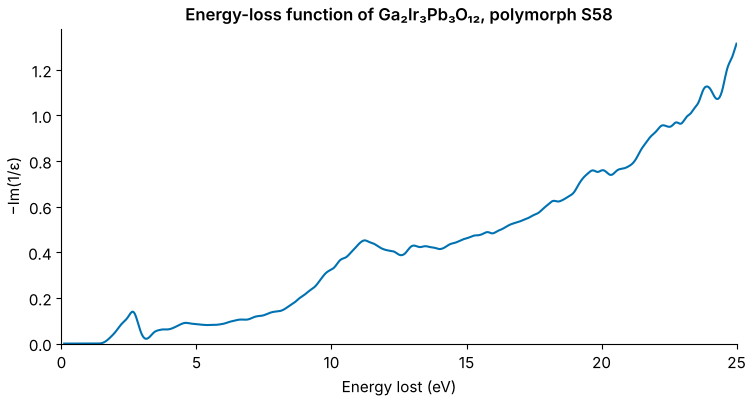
The loss function of the mean permittivity, as fast electrons would see it at small angles, moved up by 1.23 eV to HSE06's gap, smoothed by 0.1 eV.

A free-standing film of thickness d passes the share |(1 − r²) e^(iδ) / (1 − r² e^(2iδ))|² of the light, with r = (√ε − 1)/(√ε + 1) and δ = 2π √ε d/λ. The table gives it in %, for the mean permittivity.

| Wavelength (nm) | 50 nm | 200 nm | 1000 nm |
| --- | --- | --- | --- |
| 193 | 2.1 | 0.0 | 0.0 |
| 248 | 13.3 | 0.1 | 0.0 |
| 355 | 26.2 | 1.6 | 0.0 |
| 405 | 48.6 | 35.5 | 2.8 |
| 486 | 19.2 | 0.5 | 0.0 |
| 589 | 16.1 | 0.7 | 0.0 |
| 656 | 21.5 | 4.8 | 0.0 |
| 1064 | 58.0 | 99.2 | 83.3 |
| 1550 | 75.2 | 52.4 | 46.4 |
| 2500 | 88.8 | 46.7 | 93.1 |

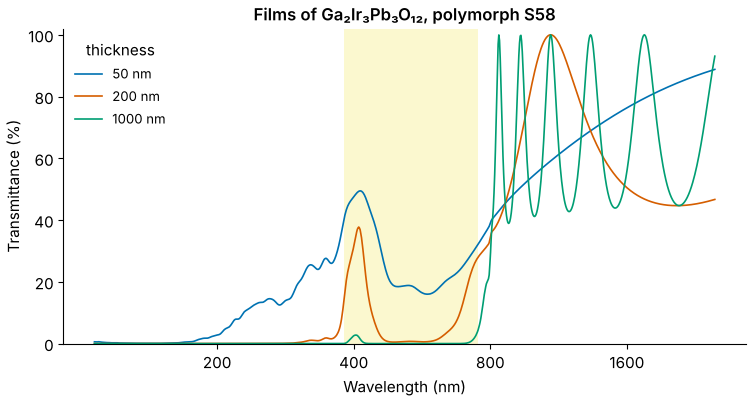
The transmittance of free-standing films of fine grains, with their interference fringes, moved up by 1.23 eV to HSE06's gap. Yellow marks the visible range.

#### Refractive index

Under the gap the principal indices are the roots of the tensor's eigenvalues, and the birefringence is the greatest less the least. The lattice's part, which lowers the index in the infrared, is left out.

| Wavelength (nm) | Least | Middle | Greatest | Mean | Birefringence |
| --- | --- | --- | --- | --- | --- |
| 1064 | 2.651 | 2.669 | 2.854 | 2.724 | 0.203 |
| 1550 | 2.567 | 2.590 | 2.749 | 2.635 | 0.181 |
| 2500 | 2.532 | 2.556 | 2.705 | 2.598 | 0.172 |
| 5000 | 2.518 | 2.542 | 2.687 | 2.582 | 0.169 |

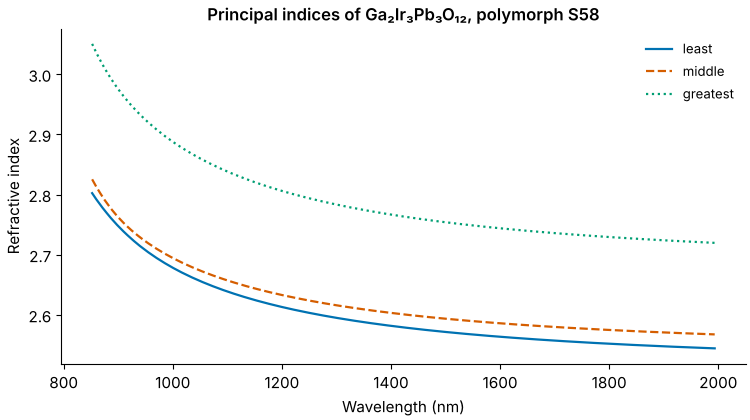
The three principal refractive indices where the crystal doesn't absorb by direct transitions, moved up by 1.23 eV to HSE06's gap. The lattice's part is left out.

Up to 1.17 eV the mean permittivity fits Sellmeier's form n² = 4.7511 + 1.8972 λ²/(λ² − 0.33009), with λ in µm, and misses by 5.6e-04 as a root mean square. From it come the group index, n − λ dn/dλ, and the dispersion of the group velocity, λ³/(2πc²) d²n/dλ². The lattice's part, which turns the dispersion negative in the infrared, is left out.

| Wavelength (nm) | Index | Group index | Dispersion (fs²/mm) |
| --- | --- | --- | --- |
| 1064 | 2.726 | 3.130 | 3427 |
| 1550 | 2.636 | 2.769 | 1308 |
| 2500 | 2.599 | 2.642 | 610 |

#### As a solar absorber

A film of thickness d with a mirror behind it absorbs the share 1 − exp(−2αd) of each energy in the standard spectrum AM1.5G (ASTM G173, 1000 W/m²), which gives its short-circuit current J. Its dark current is taken as the emission of a perfect absorber with its gap of 1.4539 eV, without spin–orbit coupling, at 300 K: J₀ = 2πq (kT)³ (x² + 2x + 2) exp(−x)/(h³c²) = 3.37e-19 mA/cm², with q the electron's charge and x the gap over kT. So a weak edge lowers the current, and isn't allowed to raise the open-circuit voltage, V = kT ln(J/J₀ + 1)/q. The efficiency is the greatest power on the diode's curve, J × V × the fill factor, over the sunlight's. All the sunlight above the gap would give 30.7 mA/cm² and 32.7%, which is Shockley and Queisser's limit. Defects, reflection and transport are left out.

| Thickness (nm) | J (mA/cm²) | Share of the light above the gap (%) | V (V) | Fill factor | Efficiency (%) |
| --- | --- | --- | --- | --- | --- |
| 50 | 17.49 | 57 | 1.174 | 0.896 | 18.4 |
| 100 | 21.67 | 71 | 1.179 | 0.896 | 22.9 |
| 200 | 24.26 | 79 | 1.182 | 0.896 | 25.7 |
| 500 | 26.17 | 85 | 1.184 | 0.897 | 27.8 |
| 1000 | 26.84 | 87 | 1.185 | 0.897 | 28.5 |
| 2000 | 27.08 | 88 | 1.185 | 0.897 | 28.8 |
| 5000 | 27.12 | 88 | 1.185 | 0.897 | 28.8 |

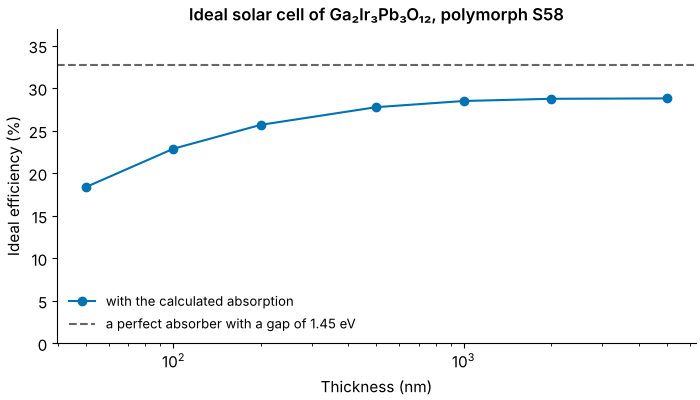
An ideal solar cell's efficiency against the film's thickness, with two passes of the light and a perfect absorber's dark current.

#### Error bars

Each value was found again from the coarser mesh's spectrum, and with the gap raised by its own error bar. Its error bar is the root of the sum of the two changes' squares. That covers the sampling of the Brillouin zone alone. The last column has each value with r²SCAN+rVV10's own gap, and so shows how much it hangs on the functional. Neither covers excitons, local fields or the lattice's motion.

|  | Finer mesh | Coarser mesh | Gap raised by its error bar | ± | With no shift |
| --- | --- | --- | --- | --- | --- |
| Mean electronic permittivity after the shift | 6.648 | 6.986 | 6.646 | 0.339 | 9.581 |
| Least principal permittivity | 6.317 | 6.380 | 6.315 | 0.063 | 8.981 |
| Greatest principal permittivity | 7.187 | 8.040 | 7.184 | 0.854 | 10.686 |
| Mean index at 1064 nm | 2.7244 | 2.8311 | 2.7237 | 0.1067 | – |
| Birefringence at 1064 nm without local fields | 0.2026 | 0.4645 | 0.2024 | 0.2620 | – |
| Energy at which absorption first reaches 1 per µm (eV) | 1.576 | 1.555 | 1.578 | 0.021 | 0.466 |
| Absorption 0.5 eV above the least direct gap (1/µm) | 20.00 | 20.80 | 20.02 | 0.81 | 7.62 |
| Absorption 1 eV above the least direct gap (1/µm) | 25.15 | 25.56 | 25.18 | 0.41 | 12.13 |
| Ideal solar efficiency of a 500 nm film (%) | 27.77 | 28.78 | 27.75 | 1.01 | – |
| Ideal solar efficiency of a 2 µm film (%) | 28.75 | 28.80 | 28.72 | 0.06 | – |
| Solar limit of a perfect absorber with the same gap (%) | 32.70 | 32.70 | 32.68 | 0.02 | – |
| Reflectance at 589 nm (%) | 28.52 | 29.60 | 28.54 | 1.08 | 23.24 |

The error bar of HSE06's gaps is the 0.0015 eV between its two meshes, and covers the mesh alone.

#### Limits

The least gap is 0.10 eV under the least direct one, and absorption between the two, which needs a phonon, a turned spin or both, is left out.

HSE06's own direct gap is as low as 1.52 eV at its few points, so the single shift's 1.55 eV is too high.

The shift rests on HSE06. Another hybrid can give another gap, which the error bars don't cover.

Local fields differ between the axes, so they can change the birefringence by far more than its error bar here. A self-consistent response to a field includes them, and this spectrum doesn't.

Gaussians at a few k-points give the absorption just above the edge as separate bumps, and what they spill under the least direct gap is cut from ε₂ but kept in ε₁. So the onset and any thin film's efficiency are rough.

Transitions within an open shell (d–d or f–f), which are weak but can set a crystal's colour, aren't described by independent electrons. Nor are the multiplets and the pull of a hole left in such a shell, so an edge that starts on one is rough.



Further known sources of error: the limited number of empty bands.

## Molecular dynamics of Ga2Ir3Pb3O12, polymorph S58

Classical molecular dynamics in a learned interatomic potential, by velocity Verlet with stochastic rescaling of the velocities and of the cell, which sample the constant-temperature, constant-pressure ensemble. It asks whether the structure survives heat, where it melts, and how its atoms move. The nuclei are classical, which overstates the heat capacity and the expansion of light or stiffly bound atoms near room temperature, and understates their motion. The potential has no explicit electrons or spins. The runs last tens of picoseconds in small boxes, so surviving them shows that nothing happens quickly, and says nothing of slow decomposition.

### The box

Relaxed again in the learned potential, the cell has 20 atoms, with a = 6.063, b = 7.060 and c = 7.600 Å, α = 66.6°, β = 82.5° and γ = 68.2°. Its volume is 13.854 Å³ per atom, 0.4% less than in r²SCAN+rVV10. This is the smallest cell with its shortest edges, and all directions below refer to it.

| Atom | Element | x | y | z |
| --- | --- | --- | --- | --- |
| 1 | O | 0.2423 | 0.9835 | 0.6922 |
| 2 | O | 0.2966 | 0.0194 | 0.2993 |
| 3 | O | 0.4632 | 0.3354 | 0.9941 |
| 4 | O | 0.1335 | 0.6204 | 0.6719 |
| 5 | O | 0.3928 | 0.3299 | 0.3507 |
| 6 | O | 0.0706 | 0.6635 | 0.0045 |
| 7 | O | 0.9713 | 0.3290 | 0.9988 |
| 8 | O | 0.6109 | 0.6633 | 0.6534 |
| 9 | O | 0.8803 | 0.3705 | 0.3352 |
| 10 | O | 0.5691 | 0.6547 | 0.0074 |
| 11 | O | 0.6959 | 0.9785 | 0.6988 |
| 12 | O | 0.7593 | 0.0138 | 0.3188 |
| 13 | Ga | 0.3366 | 0.6552 | 0.8264 |
| 14 | Ga | 0.1600 | 0.3558 | 0.1820 |
| 15 | Ir | 0.6799 | 0.3297 | 0.1751 |
| 16 | Ir | 0.4962 | 0.9955 | 0.4990 |
| 17 | Ir | 0.8483 | 0.6548 | 0.8318 |
| 18 | Pb | 0.3960 | 0.0475 | 0.9568 |
| 19 | Pb | 0.8634 | 0.2482 | 0.6519 |
| 20 | Pb | 0.1340 | 0.7514 | 0.3518 |

It was repeated 3×2×2 times, which gives 240 atoms and a box 12.1 Å wide at its narrowest. The time step was 2 fs, set by the lightest atom.

### Heating until it flows

Three independent runs began at 100 K and were heated at 20 K/ps at zero pressure, with the cell free to change size and shape. The first run's table has every element. Each row is a mean over 2 ps. An element's order is the projection of its 20 strongest Bragg amplitudes on those of the crystal at rest, Re Σ F(hkl) F₀(hkl)* / Σ |F₀(hkl)|². Vibration lowers it gently, and melting takes it to 0. Its move is the mean squared shift, in Å², of its atoms' mean positions since two rows before. The order counts as lost from where its mean over the atoms stays under 0.25, which sliding layers or turning groups can bring about too. The box flows from where every element's move stays over 1.5 Å².

| T (K) | Enthalpy (meV/atom) | V (Å³/atom) | O order | Ga order | Ir order | Pb order | Mean order | O move | Ga move | Ir move | Pb move |
| --- | --- | --- | --- | --- | --- | --- | --- | --- | --- | --- | --- |
| 120 | 0.0 | 13.877 | 0.98 | 0.99 | 0.99 | 0.99 | 0.99 | 0.00 | 0.00 | 0.00 | 0.00 |
| 160 | 10.3 | 13.878 | 0.98 | 0.99 | 0.99 | 0.99 | 0.98 | 0.00 | 0.00 | 0.00 | 0.00 |
| 200 | 19.8 | 13.903 | 0.97 | 0.99 | 0.99 | 0.99 | 0.98 | 0.00 | 0.00 | 0.00 | 0.00 |
| 240 | 29.0 | 13.921 | 0.97 | 0.99 | 0.99 | 0.98 | 0.98 | 0.00 | 0.00 | 0.00 | 0.00 |
| 280 | 40.4 | 13.921 | 0.96 | 0.98 | 0.99 | 0.98 | 0.97 | 0.00 | 0.00 | 0.00 | 0.00 |
| 320 | 49.8 | 13.939 | 0.96 | 0.98 | 0.99 | 0.98 | 0.97 | 0.00 | 0.00 | 0.00 | 0.00 |
| 360 | 62.8 | 13.991 | 0.95 | 0.98 | 0.98 | 0.97 | 0.96 | 0.00 | 0.00 | 0.00 | 0.00 |
| 400 | 74.5 | 14.017 | 0.95 | 0.98 | 0.99 | 0.96 | 0.96 | 0.00 | 0.00 | 0.00 | 0.01 |
| 440 | 85.0 | 14.002 | 0.94 | 0.98 | 0.98 | 0.95 | 0.95 | 0.00 | 0.00 | 0.00 | 0.07 |
| 480 | 96.4 | 14.034 | 0.93 | 0.98 | 0.98 | 0.92 | 0.94 | 0.00 | 0.00 | 0.00 | 0.12 |
| 520 | 106.3 | 14.016 | 0.92 | 0.97 | 0.97 | 0.92 | 0.93 | 0.00 | 0.00 | 0.00 | 0.08 |
| 560 | 116.1 | 14.062 | 0.89 | 0.96 | 0.96 | 0.89 | 0.91 | 0.01 | 0.00 | 0.00 | 0.12 |
| 600 | 124.2 | 14.068 | 0.89 | 0.96 | 0.96 | 0.88 | 0.90 | 0.01 | 0.01 | 0.00 | 0.12 |
| 640 | 141.0 | 14.102 | 0.90 | 0.97 | 0.97 | 0.89 | 0.91 | 0.00 | 0.00 | 0.00 | 0.08 |
| 680 | 160.3 | 14.153 | 0.88 | 0.96 | 0.96 | 0.86 | 0.90 | 0.01 | 0.00 | 0.00 | 0.07 |
| 720 | 158.7 | 14.110 | 0.89 | 0.96 | 0.97 | 0.88 | 0.91 | 0.02 | 0.02 | 0.01 | 0.19 |
| 760 | 173.3 | 14.049 | 0.89 | 0.96 | 0.96 | 0.85 | 0.90 | 0.02 | 0.02 | 0.01 | 0.18 |
| 800 | 178.3 | 14.160 | 0.88 | 0.96 | 0.96 | 0.86 | 0.90 | 0.02 | 0.02 | 0.02 | 0.23 |
| 840 | 193.4 | 14.118 | 0.88 | 0.96 | 0.96 | 0.86 | 0.90 | 0.01 | 0.01 | 0.01 | 0.37 |
| 880 | 199.6 | 14.218 | 0.88 | 0.96 | 0.96 | 0.86 | 0.89 | 0.02 | 0.01 | 0.01 | 0.24 |
| 920 | 210.4 | 14.156 | 0.84 | 0.94 | 0.95 | 0.86 | 0.87 | 0.02 | 0.01 | 0.01 | 0.24 |
| 960 | 215.6 | 14.188 | 0.85 | 0.95 | 0.95 | 0.84 | 0.87 | 0.00 | 0.00 | 0.00 | 0.04 |
| 1000 | 240.1 | 14.266 | 0.85 | 0.95 | 0.95 | 0.84 | 0.87 | 0.01 | 0.01 | 0.00 | 0.21 |
| 1040 | 257.5 | 14.256 | 0.83 | 0.94 | 0.94 | 0.82 | 0.85 | 0.01 | 0.01 | 0.01 | 0.26 |
| 1080 | 259.4 | 14.195 | 0.84 | 0.93 | 0.94 | 0.82 | 0.86 | 0.02 | 0.02 | 0.01 | 0.24 |
| 1120 | 270.0 | 14.280 | 0.82 | 0.94 | 0.94 | 0.83 | 0.85 | 0.01 | 0.01 | 0.01 | 0.11 |
| 1160 | 281.5 | 14.373 | 0.84 | 0.94 | 0.95 | 0.82 | 0.86 | 0.02 | 0.02 | 0.02 | 0.14 |
| 1200 | 287.2 | 14.245 | 0.84 | 0.94 | 0.95 | 0.82 | 0.86 | 0.03 | 0.02 | 0.02 | 0.19 |
| 1240 | 305.8 | 14.335 | 0.82 | 0.93 | 0.94 | 0.84 | 0.85 | 0.02 | 0.02 | 0.01 | 0.28 |
| 1280 | 314.3 | 14.321 | 0.78 | 0.92 | 0.93 | 0.81 | 0.82 | 0.01 | 0.01 | 0.01 | 0.09 |
| 1320 | 330.3 | 14.289 | 0.77 | 0.92 | 0.92 | 0.82 | 0.82 | 0.03 | 0.03 | 0.02 | 0.14 |
| 1360 | 341.6 | 14.368 | 0.78 | 0.93 | 0.94 | 0.83 | 0.83 | 0.03 | 0.03 | 0.03 | 0.14 |
| 1400 | 355.2 | 14.494 | 0.74 | 0.90 | 0.91 | 0.81 | 0.79 | 0.01 | 0.01 | 0.01 | 0.07 |
| 1440 | 369.9 | 14.575 | 0.74 | 0.90 | 0.90 | 0.79 | 0.79 | 0.03 | 0.02 | 0.02 | 0.08 |
| 1480 | 405.9 | 14.567 | 0.70 | 0.89 | 0.89 | 0.74 | 0.75 | 0.01 | 0.01 | 0.01 | 0.10 |
| 1520 | 403.2 | 14.526 | 0.66 | 0.85 | 0.85 | 0.75 | 0.72 | 0.10 | 0.10 | 0.10 | 0.11 |
| 1560 | 400.6 | 14.386 | 0.75 | 0.91 | 0.92 | 0.79 | 0.80 | 0.03 | 0.02 | 0.02 | 0.21 |
| 1600 | 429.7 | 14.547 | 0.75 | 0.90 | 0.92 | 0.79 | 0.79 | 0.06 | 0.05 | 0.05 | 0.20 |
| 1640 | 411.3 | 14.429 | 0.69 | 0.88 | 0.88 | 0.77 | 0.75 | 0.02 | 0.01 | 0.01 | 0.15 |
| 1680 | 437.7 | 14.508 | 0.74 | 0.91 | 0.92 | 0.75 | 0.79 | 0.02 | 0.02 | 0.01 | 0.17 |
| 1720 | 461.2 | 14.575 | 0.72 | 0.88 | 0.90 | 0.75 | 0.77 | 0.01 | 0.01 | 0.01 | 0.15 |
| 1760 | 457.9 | 14.456 | 0.68 | 0.87 | 0.88 | 0.71 | 0.73 | 0.04 | 0.04 | 0.03 | 0.30 |
| 1800 | 471.5 | 14.506 | 0.72 | 0.89 | 0.91 | 0.74 | 0.77 | 0.04 | 0.04 | 0.03 | 0.19 |
| 1840 | 498.9 | 14.494 | 0.70 | 0.88 | 0.90 | 0.74 | 0.75 | 0.05 | 0.05 | 0.04 | 0.23 |
| 1880 | 490.5 | 14.716 | 0.66 | 0.85 | 0.86 | 0.76 | 0.72 | 0.04 | 0.03 | 0.02 | 0.26 |
| 1920 | 505.9 | 14.637 | 0.65 | 0.86 | 0.87 | 0.71 | 0.71 | 0.01 | 0.01 | 0.01 | 0.07 |
| 1960 | 545.4 | 14.585 | 0.67 | 0.88 | 0.89 | 0.74 | 0.73 | 0.06 | 0.04 | 0.04 | 0.23 |
| 2000 | 565.9 | 14.765 | 0.60 | 0.85 | 0.85 | 0.69 | 0.68 | 0.05 | 0.04 | 0.04 | 0.29 |
| 2040 | 546.6 | 14.725 | 0.66 | 0.86 | 0.88 | 0.71 | 0.72 | 0.02 | 0.03 | 0.02 | 0.23 |
| 2080 | 546.4 | 14.678 | 0.68 | 0.88 | 0.90 | 0.74 | 0.74 | 0.04 | 0.03 | 0.03 | 0.22 |
| 2120 | 578.2 | 14.843 | 0.70 | 0.88 | 0.91 | 0.72 | 0.75 | 0.02 | 0.02 | 0.01 | 0.16 |
| 2160 | 602.6 | 14.948 | 0.64 | 0.85 | 0.88 | 0.67 | 0.70 | 0.04 | 0.03 | 0.02 | 0.26 |
| 2200 | 592.3 | 14.837 | 0.64 | 0.85 | 0.87 | 0.70 | 0.71 | 0.04 | 0.03 | 0.03 | 0.21 |
| 2240 | 621.8 | 14.987 | 0.61 | 0.85 | 0.88 | 0.65 | 0.68 | 0.05 | 0.03 | 0.03 | 0.22 |
| 2280 | 632.7 | 14.743 | 0.60 | 0.83 | 0.87 | 0.65 | 0.67 | 0.04 | 0.03 | 0.02 | 0.21 |
| 2320 | 650.4 | 15.060 | 0.54 | 0.81 | 0.83 | 0.63 | 0.62 | 0.06 | 0.05 | 0.04 | 0.33 |
| 2360 | 670.6 | 14.991 | 0.50 | 0.80 | 0.81 | 0.55 | 0.58 | 0.24 | 0.12 | 0.10 | 0.34 |
| 2400 | 744.1 | 15.006 | 0.37 | 0.69 | 0.68 | 0.51 | 0.47 | 0.90 | 0.33 | 0.29 | 0.80 |
| 2440 | 837.0 | 15.995 | 0.20 | 0.51 | 0.45 | 0.34 | 0.29 | 1.68 | 0.74 | 0.81 | 1.13 |
| 2480 | 970.6 | 17.086 | 0.03 | 0.18 | 0.14 | 0.15 | 0.08 | 5.52 | 2.68 | 3.51 | 2.95 |
| 2520 | 997.7 | 18.961 | -0.01 | 0.00 | 0.02 | 0.03 | 0.00 | 13.46 | 10.49 | 7.12 | 10.93 |
| 2560 | 1038.9 | 19.452 | 0.01 | 0.03 | 0.02 | 0.00 | 0.01 | 19.53 | 12.13 | 14.53 | 15.47 |
| 2600 | 1082.5 | 20.037 | 0.01 | 0.03 | 0.02 | 0.03 | 0.01 | 23.60 | 15.01 | 16.31 | 24.43 |
| 2640 | 1089.5 | 20.264 | 0.00 | -0.03 | 0.02 | 0.02 | 0.00 | 26.84 | 18.14 | 18.06 | 22.34 |

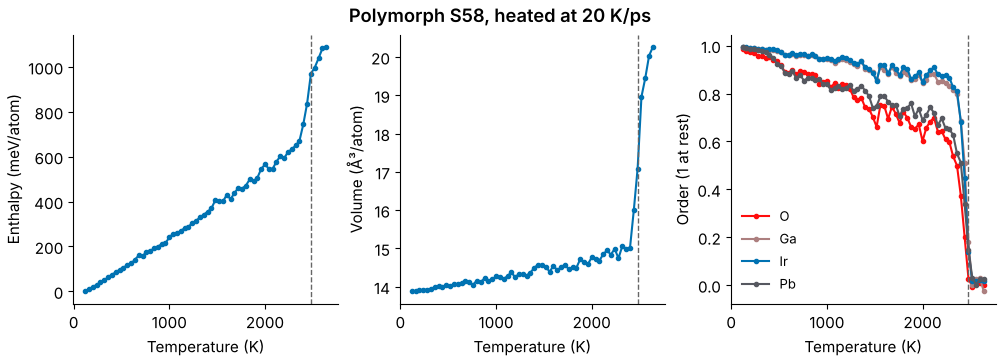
The enthalpy (from the first point), volume and each element's order as polymorph S58 is heated at 20 K/ps in the learned potential. The dashed line, at 2480 K, is where the order's mean over the atoms falls under 0.25 for good.

Heated at 20 K/ps, the crystal lost its order at about 2480 K and flowed from there. A perfect crystal with no surface superheats at this rate, so it would melt below where it flowed.

Another run, with the order's mean over the atoms, and the least move among the elements:

| T (K) | Enthalpy (meV/atom) | V (Å³/atom) | Mean order | Move |
| --- | --- | --- | --- | --- |
| 120 | 0.0 | 13.871 | 0.99 | 0.00 |
| 160 | 9.8 | 13.909 | 0.98 | 0.00 |
| 200 | 19.6 | 13.906 | 0.98 | 0.00 |
| 240 | 29.6 | 13.930 | 0.98 | 0.00 |
| 280 | 44.4 | 13.978 | 0.97 | 0.00 |
| 320 | 51.5 | 13.943 | 0.97 | 0.00 |
| 360 | 61.0 | 13.963 | 0.96 | 0.00 |
| 400 | 74.0 | 13.982 | 0.95 | 0.00 |
| 440 | 82.7 | 14.029 | 0.95 | 0.00 |
| 480 | 94.9 | 14.010 | 0.95 | 0.00 |
| 520 | 101.2 | 14.086 | 0.94 | 0.00 |
| 560 | 111.3 | 14.098 | 0.94 | 0.00 |
| 600 | 131.7 | 14.076 | 0.93 | 0.00 |
| 640 | 132.7 | 14.067 | 0.93 | 0.00 |
| 680 | 156.1 | 14.106 | 0.91 | 0.00 |
| 720 | 158.7 | 14.078 | 0.91 | 0.01 |
| 760 | 170.3 | 14.041 | 0.91 | 0.00 |
| 800 | 183.9 | 14.055 | 0.90 | 0.00 |
| 840 | 189.7 | 14.069 | 0.91 | 0.01 |
| 880 | 200.5 | 14.139 | 0.90 | 0.01 |
| 920 | 206.1 | 14.203 | 0.88 | 0.01 |
| 960 | 227.5 | 14.290 | 0.89 | 0.01 |
| 1000 | 235.9 | 14.299 | 0.89 | 0.02 |
| 1040 | 251.6 | 14.249 | 0.88 | 0.01 |
| 1080 | 264.1 | 14.260 | 0.85 | 0.00 |
| 1120 | 279.8 | 14.270 | 0.85 | 0.02 |
| 1160 | 291.8 | 14.185 | 0.86 | 0.01 |
| 1200 | 305.6 | 14.231 | 0.86 | 0.01 |
| 1240 | 301.4 | 14.287 | 0.86 | 0.01 |
| 1280 | 304.0 | 14.296 | 0.86 | 0.00 |
| 1320 | 328.3 | 14.425 | 0.85 | 0.01 |
| 1360 | 360.5 | 14.482 | 0.83 | 0.00 |
| 1400 | 353.1 | 14.357 | 0.83 | 0.01 |
| 1440 | 375.4 | 14.335 | 0.82 | 0.02 |
| 1480 | 382.3 | 14.496 | 0.80 | 0.01 |
| 1520 | 385.5 | 14.508 | 0.81 | 0.01 |
| 1560 | 392.1 | 14.333 | 0.81 | 0.01 |
| 1600 | 404.2 | 14.343 | 0.79 | 0.02 |
| 1640 | 432.6 | 14.453 | 0.77 | 0.02 |
| 1680 | 419.8 | 14.444 | 0.80 | 0.03 |
| 1720 | 445.5 | 14.557 | 0.81 | 0.03 |
| 1760 | 452.3 | 14.653 | 0.77 | 0.01 |
| 1800 | 482.2 | 14.662 | 0.74 | 0.01 |
| 1840 | 486.5 | 14.661 | 0.73 | 0.04 |
| 1880 | 480.2 | 14.706 | 0.78 | 0.01 |
| 1920 | 494.8 | 14.632 | 0.77 | 0.01 |
| 1960 | 514.9 | 14.910 | 0.73 | 0.01 |
| 2000 | 535.7 | 14.862 | 0.71 | 0.01 |
| 2040 | 546.2 | 14.699 | 0.74 | 0.02 |
| 2080 | 567.2 | 14.735 | 0.70 | 0.03 |
| 2120 | 558.2 | 14.821 | 0.74 | 0.01 |
| 2160 | 555.6 | 14.686 | 0.74 | 0.02 |
| 2200 | 581.5 | 14.731 | 0.69 | 0.06 |
| 2240 | 627.1 | 14.947 | 0.68 | 0.02 |
| 2280 | 634.2 | 14.914 | 0.66 | 0.02 |
| 2320 | 685.4 | 15.097 | 0.58 | 0.06 |
| 2360 | 737.2 | 15.554 | 0.46 | 0.19 |
| 2400 | 818.4 | 15.596 | 0.25 | 1.01 |
| 2440 | 895.5 | 16.209 | 0.09 | 3.46 |
| 2480 | 938.4 | 17.051 | 0.04 | 5.68 |
| 2520 | 965.4 | 17.768 | 0.01 | 10.63 |
| 2560 | 1064.6 | 18.777 | 0.00 | 11.40 |
| 2600 | 1052.5 | 20.211 | 0.00 | 15.77 |

Another run, with the order's mean over the atoms, and the least move among the elements:

| T (K) | Enthalpy (meV/atom) | V (Å³/atom) | Mean order | Move |
| --- | --- | --- | --- | --- |
| 120 | 0.0 | 13.884 | 0.99 | 0.00 |
| 160 | 10.1 | 13.919 | 0.99 | 0.00 |
| 200 | 22.0 | 13.931 | 0.98 | 0.00 |
| 240 | 33.8 | 13.945 | 0.98 | 0.00 |
| 280 | 38.6 | 13.928 | 0.97 | 0.00 |
| 320 | 51.4 | 13.913 | 0.96 | 0.00 |
| 360 | 60.6 | 13.978 | 0.96 | 0.00 |
| 400 | 75.4 | 13.958 | 0.95 | 0.00 |
| 440 | 82.6 | 14.103 | 0.96 | 0.00 |
| 480 | 90.7 | 14.026 | 0.95 | 0.00 |
| 520 | 109.5 | 14.079 | 0.93 | 0.00 |
| 560 | 121.5 | 14.025 | 0.93 | 0.01 |
| 600 | 134.2 | 14.108 | 0.93 | 0.00 |
| 640 | 137.3 | 14.132 | 0.92 | 0.00 |
| 680 | 150.9 | 14.165 | 0.88 | 0.03 |
| 720 | 160.4 | 14.206 | 0.91 | 0.00 |
| 760 | 168.1 | 14.188 | 0.91 | 0.02 |
| 800 | 181.4 | 14.172 | 0.90 | 0.01 |
| 840 | 195.8 | 14.255 | 0.90 | 0.01 |
| 880 | 202.4 | 14.154 | 0.89 | 0.01 |
| 920 | 207.2 | 14.171 | 0.89 | 0.00 |
| 960 | 213.6 | 14.119 | 0.89 | 0.00 |
| 1000 | 241.5 | 14.278 | 0.89 | 0.01 |
| 1040 | 249.2 | 14.145 | 0.88 | 0.01 |
| 1080 | 263.4 | 14.223 | 0.87 | 0.01 |
| 1120 | 262.9 | 14.228 | 0.88 | 0.01 |
| 1160 | 284.1 | 14.261 | 0.86 | 0.00 |
| 1200 | 292.1 | 14.253 | 0.86 | 0.01 |
| 1240 | 291.0 | 14.168 | 0.83 | 0.02 |
| 1280 | 309.8 | 14.305 | 0.84 | 0.01 |
| 1320 | 338.5 | 14.354 | 0.78 | 0.09 |
| 1360 | 355.1 | 14.433 | 0.79 | 0.07 |
| 1400 | 351.7 | 14.492 | 0.83 | 0.02 |
| 1440 | 365.3 | 14.393 | 0.83 | 0.03 |
| 1480 | 386.6 | 14.424 | 0.80 | 0.01 |
| 1520 | 389.0 | 14.555 | 0.81 | 0.01 |
| 1560 | 402.4 | 14.392 | 0.77 | 0.02 |
| 1600 | 408.9 | 14.561 | 0.75 | 0.04 |
| 1640 | 414.8 | 14.427 | 0.73 | 0.02 |
| 1680 | 448.0 | 14.522 | 0.75 | 0.09 |
| 1720 | 448.4 | 14.500 | 0.72 | 0.05 |
| 1760 | 462.6 | 14.663 | 0.73 | 0.09 |
| 1800 | 486.3 | 14.708 | 0.73 | 0.01 |
| 1840 | 502.0 | 14.570 | 0.68 | 0.02 |
| 1880 | 477.0 | 14.709 | 0.69 | 0.15 |
| 1920 | 514.2 | 14.532 | 0.75 | 0.15 |
| 1960 | 528.3 | 14.682 | 0.74 | 0.13 |
| 2000 | 532.9 | 14.694 | 0.75 | 0.02 |
| 2040 | 531.0 | 14.757 | 0.75 | 0.04 |
| 2080 | 567.0 | 14.805 | 0.73 | 0.02 |
| 2120 | 544.9 | 14.605 | 0.72 | 0.01 |
| 2160 | 568.4 | 14.797 | 0.70 | 0.02 |
| 2200 | 615.1 | 14.963 | 0.69 | 0.04 |
| 2240 | 621.2 | 14.907 | 0.69 | 0.02 |
| 2280 | 649.2 | 14.937 | 0.65 | 0.03 |
| 2320 | 644.0 | 14.854 | 0.67 | 0.02 |
| 2360 | 657.4 | 14.767 | 0.61 | 0.07 |
| 2400 | 674.4 | 15.040 | 0.65 | 0.04 |
| 2440 | 732.1 | 15.116 | 0.61 | 0.11 |
| 2480 | 773.2 | 15.243 | 0.53 | 0.12 |
| 2520 | 877.7 | 15.914 | 0.23 | 0.63 |
| 2560 | 998.0 | 17.441 | 0.03 | 4.64 |
| 2600 | 1024.4 | 18.763 | 0.00 | 10.98 |
| 2640 | 1070.4 | 19.782 | 0.00 | 15.59 |
| 2680 | 1079.9 | 19.978 | 0.00 | 9.88 |
| 2720 | 1119.3 | 20.544 | 0.00 | 15.89 |

Read in the same way, the runs give:

| Run | Order lost (K) | Flows (K) |
| --- | --- | --- |
| 1 | 2480 | 2480 |
| 2 | 2440 | 2440 |
| 3 | 2520 | 2560 |

Over 3 independent heating runs the order was lost at 2480 ± 23 K. That error is the runs' scatter, and leaves out the potential's own. It is the standard error of the mean, or half the step between rows if that is larger.

### The crystal beside its own melt

A second copy of the box was melted, and cooled to 1720 K. That melt and the crystal were each followed there for 8 ps at zero pressure. The enthalpy is from the crystal at rest. Errors are from five blocks, and are doubled, since blocks so short are correlated.

|  | Enthalpy (meV/atom) | V (Å³/atom) |
| --- | --- | --- |
| Crystal | 493.2 ± 9.4 | 14.581 ± 0.110 |
| Melt | 701.4 ± 12.3 | 16.746 ± 0.141 |

So the heat of melting at that temperature is 701.4 − 493.2 = 208 ± 15 meV per atom, and the volume changes by 16.746/14.581 − 1 = 15%. A melt that is thick at that temperature may not have had time to settle, which those errors leave out.

A surface takes away the barrier to melting, so such a melt was stacked on a slab of the crystal 28.0 Å thick, cut across the c axis where that leaves the least dipole. That gave 720 atoms, 45.5 Å long, with two interfaces of 250 Å². Copies settled for 4 ps at each temperature and then ran for 40 ps at zero pressure. Melting takes up heat and freezing gives it out, so the enthalpy shows which side grows. The table has it in meV per atom, from the mean of each run's first three values.

| Time (ps) | 1390 K | 1560 K | 1740 K | 1910 K | 2080 K | 2260 K |
| --- | --- | --- | --- | --- | --- | --- |
| 1 | 5.7 | 10.7 | -2.9 | 1.9 | -14.9 | -16.9 |
| 3 | 3.2 | 0.6 | -2.3 | -2.0 | 8.7 | -8.3 |
| 5 | -8.9 | -11.3 | 5.2 | 0.1 | 6.1 | 25.2 |
| 7 | -12.9 | -4.1 | 8.0 | 8.8 | 21.4 | 45.0 |
| 9 | -19.9 | -8.9 | 7.2 | 13.4 | -0.2 | 49.3 |
| 11 | -17.6 | -17.8 | 2.9 | 7.0 | 23.0 | 65.6 |
| 13 | -15.4 | -4.2 | -3.9 | 7.3 | 16.6 | 91.8 |
| 15 | -9.7 | -14.2 | -3.5 | 8.6 | 56.1 | 95.4 |
| 17 | -3.9 | -15.1 | -13.6 | 18.9 | 23.4 | 103.8 |
| 19 | -11.1 | -6.2 | 6.3 | 22.7 | 34.9 | 106.7 |
| 21 | -17.7 | -16.9 | -11.9 | 22.2 | 51.3 | 116.6 |
| 23 | -24.9 | -8.4 | -0.5 | 7.0 | 43.0 | 86.9 |
| 25 | -17.3 | -23.6 | -6.8 | -0.7 | 58.7 | 92.9 |
| 27 | -28.9 | -35.7 | -1.3 | 6.1 | 68.5 | 93.9 |
| 29 | -18.0 | -25.2 | 1.8 | -4.7 | 82.8 | 104.0 |
| 31 | -22.6 | -19.9 | 5.2 | 6.4 | 79.0 | 120.6 |
| 33 | -25.3 | -20.6 | -6.8 | -2.7 | 86.8 | 113.3 |
| 35 | -33.2 | -13.9 | 4.8 | -6.1 | 85.0 | 120.6 |
| 37 | -28.3 | -21.5 | -28.7 | -12.7 | 91.2 | 126.5 |
| 39 | -25.6 | -26.1 | -3.9 | 3.3 | 104.4 | 126.1 |

The mean of the last three values, over the heat of melting of 208 meV per atom, is the run's rise, which is about the share of the box that melted between those times. It misses what melted sooner, so it can be small in a hot run whose slab has gone. Its error is from the scatter between successive values, taken 1.6 times since they are correlated. The table also gives the share of each element's atoms in the slab that ended within 1.5 Å of where they began, and the share of the melt's atoms within 0.7 Å of the crystal's lattice, carried on beyond its faces, at the start and at the end. A run melts if its rise is over 6% and over twice its error. If instead no element kept 30% of its places, its slab counts as gone, by melting while it settled, provided that a colder run melted. Otherwise it has only left its places, as sliding would do too. It grows if half the melt ends on the lattice, or if the enthalpy fell by 6% and the share on the lattice rose by 10 points, since a cold melt also gives out heat by relaxing.

| T (K) | Rise (%) | O kept (%) | Ga kept (%) | Ir kept (%) | Pb kept (%) | Melt on the lattice (%) | Verdict |
| --- | --- | --- | --- | --- | --- | --- | --- |
| 1390 | -14 ± 3 | 91 | 90 | 99 | 86 | 6 to 12 | steady |
| 1560 | -10 ± 4 | 93 | 98 | 96 | 89 | 7 to 5 | steady |
| 1740 | -4 ± 6 | 84 | 83 | 92 | 74 | 6 to 8 | steady |
| 1910 | -2 ± 4 | 79 | 81 | 85 | 69 | 3 to 4 | steady |
| 2080 | 45 ± 7 | 7 | 8 | 11 | 7 | 5 to 2 | melts |
| 2260 | 60 ± 6 | 1 | 2 | 0 | 0 | 6 to 3 | melts |

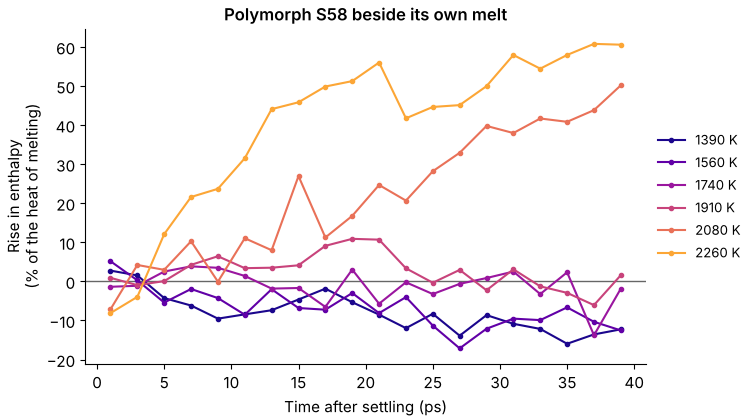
The enthalpy of a box of polymorph S58 and its melt against time, at 6 temperatures, from each run's start and as a share of the heat of melting. A rising line is melting, and a falling one is growth or a relaxing melt. A level line is a slab that neither melts nor grows, or one that has already gone.

Beside its own melt it melted from 2080 K, and at 1910 K did not clearly melt in 40 ps. It was never seen to grow, so the melting point may be well below 2080 K, and below runs in which the slab stood. A complex crystal grows far more slowly than it melts, and a slab this thin can melt a little below the bulk. This is melting to a liquid of the same composition, and a real sample may first split into other compounds, which takes longer than any of these runs.

### Runs at fixed temperatures

Independent runs began from the crystal at rest. Each settled for 10 ps and was measured for 20 ps at zero pressure, and then ran for 20 ps in its mean cell with a weak thermostat, so that the vibrations are undisturbed. The temperatures were chosen from the runs above. The enthalpy is measured from the crystal at rest, and errors are from five blocks.

| T set (K) | T found (K) | Enthalpy (meV/atom) | V (Å³/atom) | a (Å) | b (Å) | c (Å) | α (°) | β (°) | γ (°) |
| --- | --- | --- | --- | --- | --- | --- | --- | --- | --- |
| 300 | 302 | 79.3 ± 0.7 | 13.980 ± 0.004 | 6.073 ± 0.005 | 7.047 ± 0.011 | 7.637 ± 0.014 | 66.54 ± 0.09 | 83.15 ± 0.22 | 68.89 ± 0.18 |
| 700 | 694 | 184.9 ± 1.6 | 14.142 ± 0.015 | 6.083 ± 0.003 | 7.114 ± 0.005 | 7.674 ± 0.011 | 66.19 ± 0.07 | 82.92 ± 0.20 | 68.66 ± 0.22 |
| 1100 | 1114 | 302.3 ± 3.1 | 14.274 ± 0.021 | 6.109 ± 0.006 | 7.123 ± 0.012 | 7.650 ± 0.018 | 66.43 ± 0.13 | 83.75 ± 0.50 | 69.51 ± 0.58 |
| 1525 | 1519 | 419.3 ± 6.0 | 14.445 ± 0.011 | 6.145 ± 0.010 | 7.100 ± 0.009 | 7.727 ± 0.033 | 66.32 ± 0.21 | 83.77 ± 0.57 | 69.56 ± 0.59 |
| 1925 | 1962 | 555.4 ± 5.3 | 14.680 ± 0.028 | 6.162 ± 0.014 | 7.154 ± 0.017 | 7.746 ± 0.015 | 66.42 ± 0.17 | 83.88 ± 0.26 | 69.91 ± 0.40 |

A run that is still changing shows a drift. These are successive tenths of each measured stretch, as the enthalpy in meV per atom and V in Å³ per atom.

| Tenth | 300 K | 700 K | 1100 K | 1525 K | 1925 K |
| --- | --- | --- | --- | --- | --- |
| 1 | 80.0, 13.973 | 184.1, 14.186 | 302.2, 14.327 | 415.8, 14.444 | 567.6, 14.673 |
| 2 | 79.4, 13.964 | 189.9, 14.155 | 299.1, 14.286 | 413.3, 14.422 | 541.0, 14.494 |
| 3 | 78.6, 13.961 | 181.0, 14.068 | 295.3, 14.186 | 428.6, 14.404 | 555.6, 14.603 |
| 4 | 78.8, 13.999 | 183.5, 14.141 | 288.5, 14.205 | 437.0, 14.543 | 565.8, 14.737 |
| 5 | 79.8, 13.962 | 189.2, 14.191 | 301.4, 14.304 | 415.8, 14.455 | 537.9, 14.738 |
| 6 | 79.7, 14.003 | 190.2, 14.155 | 311.2, 14.258 | 404.0, 14.484 | 532.5, 14.635 |
| 7 | 80.8, 14.016 | 189.3, 14.117 | 317.6, 14.231 | 398.6, 14.460 | 562.9, 14.775 |
| 8 | 81.5, 13.967 | 180.8, 14.096 | 303.5, 14.312 | 411.4, 14.392 | 562.3, 14.642 |
| 9 | 76.7, 13.976 | 181.2, 14.144 | 306.8, 14.263 | 427.2, 14.369 | 564.4, 14.752 |
| 10 | 77.3, 13.981 | 180.1, 14.171 | 297.1, 14.364 | 441.4, 14.477 | 564.3, 14.749 |

Straight lines were put through the runs at 300, 700, 1100, 1525 and 1925 K. They take the two coldest runs, and further ones for as long as the framework stands, no element diffuses and the relaxed frame stays within 3 meV per atom of the coldest's (below). A line's slope is Σ (T − T̄) y / Σ (T − T̄)², where T is the temperature found and Σ (T − T̄)² = 1718785 K². With y = ln V, the volume's expansion is 49.337/1718785 = 29 ± 1 × 10⁻⁶/K. The same for a, b and c gives 9 ± 1, 7 ± 3 and 8 ± 2 × 10⁻⁶/K. With y the enthalpy in meV, the heat capacity is 492311/1718785 = 0.2864 meV/K per atom, or 3.32 ± 0.05 k. The errors are from the blocks' errors, or from the points' scatter about the line where that is larger. These are means over that range with classical nuclei, and a classical harmonic crystal has exactly 3 k.

### Whether it survives

The last frame of each run was relaxed at 0 K, cell and all. A crystal that only vibrated returns to its starting energy, one that gathered defects ends above it, and an end below it is a lower structure or distortion that this box can hold. The framework counts as standing if the order's mean over the atoms is over 0.2 and some element's is over 0.3.

| T (K) | O order | Ga order | Ir order | Pb order | Mean order | Relaxed energy (meV/atom) | Relaxed V (Å³/atom) | Atoms off their sites |
| --- | --- | --- | --- | --- | --- | --- | --- | --- |
| 300 | 0.96 | 0.99 | 0.99 | 0.96 | 0.97 | -0.1 | 13.866 | 1 Pb |
| 700 | 0.90 | 0.97 | 0.97 | 0.89 | 0.92 | -0.3 | 13.904 | 4 Pb |
| 1100 | 0.85 | 0.95 | 0.95 | 0.84 | 0.87 | 0.2 | 13.944 | 8 Pb |
| 1525 | 0.75 | 0.89 | 0.91 | 0.79 | 0.79 | 0.3 | 13.927 | 7 Pb |
| 1925 | 0.67 | 0.87 | 0.88 | 0.71 | 0.73 | 0.4 | 13.918 | 7 Pb |

The framework stood for 50 ps at 300, 700, 1100, 1525 and 1925 K. That from 1925 K ended level with the starting structure, with 7 atoms more than 0.7 Å from any starting site of their element, and 300, 700, 1100 and 1525 K gave such a state too. No element's own diffusion was resolved while the framework stood.

### Thermal motion

The atoms' paths were followed over the last 40 ps of each run.

The mean squared displacement of O, in Å²:

| Time (ps) | 300 K | 700 K | 1100 K | 1525 K | 1925 K |
| --- | --- | --- | --- | --- | --- |
| 0.05 | 0.028 | 0.068 | 0.113 | 0.168 | 0.224 |
| 0.10 | 0.035 | 0.085 | 0.142 | 0.212 | 0.281 |
| 0.15 | 0.040 | 0.098 | 0.162 | 0.243 | 0.324 |
| 0.25 | 0.043 | 0.110 | 0.188 | 0.291 | 0.395 |
| 0.45 | 0.045 | 0.123 | 0.208 | 0.324 | 0.447 |
| 0.75 | 0.041 | 0.115 | 0.195 | 0.316 | 0.444 |
| 1.35 | 0.039 | 0.121 | 0.204 | 0.316 | 0.438 |
| 2.30 | 0.040 | 0.107 | 0.195 | 0.305 | 0.438 |
| 4.00 | 0.040 | 0.118 | 0.208 | 0.311 | 0.443 |
| 6.00 | 0.040 | 0.124 | 0.205 | 0.308 | 0.421 |
| 8.00 | 0.040 | 0.127 | 0.196 | 0.321 | 0.426 |
| 10.00 | 0.040 | 0.122 | 0.197 | 0.311 | 0.431 |
| 12.00 | 0.039 | 0.128 | 0.215 | 0.301 | 0.444 |
| 14.00 | 0.040 | 0.119 | 0.203 | 0.307 | 0.439 |
| 16.00 | 0.038 | 0.113 | 0.184 | 0.315 | 0.486 |

The mean squared displacement of Ga, in Å²:

| Time (ps) | 300 K | 700 K | 1100 K | 1525 K | 1925 K |
| --- | --- | --- | --- | --- | --- |
| 0.05 | 0.018 | 0.043 | 0.069 | 0.099 | 0.125 |
| 0.10 | 0.030 | 0.076 | 0.131 | 0.197 | 0.261 |
| 0.15 | 0.029 | 0.075 | 0.135 | 0.214 | 0.292 |
| 0.25 | 0.033 | 0.086 | 0.149 | 0.234 | 0.317 |
| 0.45 | 0.033 | 0.094 | 0.162 | 0.263 | 0.368 |
| 0.75 | 0.035 | 0.096 | 0.166 | 0.268 | 0.376 |
| 1.35 | 0.030 | 0.099 | 0.169 | 0.266 | 0.371 |
| 2.30 | 0.031 | 0.085 | 0.166 | 0.249 | 0.366 |
| 4.00 | 0.032 | 0.096 | 0.179 | 0.257 | 0.383 |
| 6.00 | 0.032 | 0.100 | 0.169 | 0.277 | 0.354 |
| 8.00 | 0.031 | 0.110 | 0.168 | 0.272 | 0.376 |
| 10.00 | 0.031 | 0.103 | 0.164 | 0.262 | 0.378 |
| 12.00 | 0.030 | 0.110 | 0.188 | 0.263 | 0.385 |
| 14.00 | 0.033 | 0.094 | 0.167 | 0.253 | 0.394 |
| 16.00 | 0.030 | 0.095 | 0.149 | 0.276 | 0.412 |

The mean squared displacement of Ir, in Å²:

| Time (ps) | 300 K | 700 K | 1100 K | 1525 K | 1925 K |
| --- | --- | --- | --- | --- | --- |
| 0.05 | 0.007 | 0.017 | 0.028 | 0.039 | 0.050 |
| 0.10 | 0.018 | 0.043 | 0.071 | 0.102 | 0.131 |
| 0.15 | 0.023 | 0.058 | 0.097 | 0.143 | 0.185 |
| 0.25 | 0.024 | 0.063 | 0.107 | 0.167 | 0.218 |
| 0.45 | 0.027 | 0.077 | 0.129 | 0.201 | 0.270 |
| 0.75 | 0.023 | 0.070 | 0.117 | 0.195 | 0.270 |
| 1.35 | 0.022 | 0.075 | 0.123 | 0.191 | 0.261 |
| 2.30 | 0.022 | 0.061 | 0.115 | 0.178 | 0.261 |
| 4.00 | 0.023 | 0.073 | 0.127 | 0.186 | 0.266 |
| 6.00 | 0.023 | 0.077 | 0.125 | 0.182 | 0.250 |
| 8.00 | 0.022 | 0.080 | 0.113 | 0.196 | 0.250 |
| 10.00 | 0.023 | 0.076 | 0.119 | 0.185 | 0.247 |
| 12.00 | 0.022 | 0.082 | 0.138 | 0.173 | 0.272 |
| 14.00 | 0.023 | 0.075 | 0.120 | 0.174 | 0.238 |
| 16.00 | 0.020 | 0.065 | 0.103 | 0.191 | 0.327 |

The mean squared displacement of Pb, in Å²:

| Time (ps) | 300 K | 700 K | 1100 K | 1525 K | 1925 K |
| --- | --- | --- | --- | --- | --- |
| 0.05 | 0.009 | 0.021 | 0.033 | 0.046 | 0.058 |
| 0.10 | 0.029 | 0.070 | 0.112 | 0.158 | 0.202 |
| 0.15 | 0.051 | 0.128 | 0.206 | 0.293 | 0.382 |
| 0.25 | 0.075 | 0.202 | 0.339 | 0.501 | 0.686 |
| 0.45 | 0.055 | 0.190 | 0.350 | 0.551 | 0.834 |
| 0.75 | 0.045 | 0.215 | 0.423 | 0.618 | 0.912 |
| 1.35 | 0.049 | 0.258 | 0.458 | 0.677 | 0.946 |
| 2.30 | 0.052 | 0.293 | 0.506 | 0.716 | 0.972 |
| 4.00 | 0.052 | 0.380 | 0.534 | 0.744 | 0.996 |
| 6.00 | 0.051 | 0.426 | 0.498 | 0.732 | 0.979 |
| 8.00 | 0.049 | 0.481 | 0.489 | 0.708 | 1.013 |
| 10.00 | 0.053 | 0.509 | 0.530 | 0.717 | 0.962 |
| 12.00 | 0.051 | 0.501 | 0.507 | 0.753 | 1.007 |
| 14.00 | 0.050 | 0.487 | 0.546 | 0.693 | 0.965 |
| 16.00 | 0.049 | 0.454 | 0.465 | 0.736 | 0.923 |

U is the variance of an atom's position along one direction, for the atoms that kept to one site, with their mean position over each picosecond within 1 Å of it, and B = 8π²U is the thermal factor that diffraction would measure. Their errors are from the scatter among copies of one site, and from how far the run was off its temperature, and are doubled, since the copies don't move independently. The counts and the furthest move compare an atom's mean position in the last picosecond with that in the first, so they leave out vibration and fast turning. D is a sixth of the slope of the mean squared displacement, between a tenth and four tenths of the run. It is resolved if it's over three times its error, from resampling the atoms, and ten atoms went beyond 2 Å, or if it's over twice its error and five went beyond 6 Å. The element then diffuses if two went beyond 6 Å, and otherwise D is an upper limit. Short of that, it changes place if any atom went beyond 2 Å, and strays if over a quarter of its atoms didn't keep to one site. Otherwise it vibrates, off its site if half its atoms ended over 0.5 Å from any.

| T (K) | Element | Atoms | Kept one site | Median from a site (Å) | U (Å²) | B (Å²) | Over 2 Å | Over 6 Å | Furthest (Å) | D (cm²/s) | Verdict |
| --- | --- | --- | --- | --- | --- | --- | --- | --- | --- | --- | --- |
| 300 | O | 144 | 144 | 0.03 | 0.0066 ± 0.0001 | 0.52 ± 0.01 | 0 | 0 | 0.1 | not resolved | vibrates |
| 300 | Ga | 24 | 24 | 0.03 | 0.0052 ± 0.0001 | 0.41 ± 0.01 | 0 | 0 | 0.1 | not resolved | vibrates |
| 300 | Ir | 36 | 36 | 0.02 | 0.0037 ± 0.0001 | 0.29 ± 0.01 | 0 | 0 | 0.0 | not resolved | vibrates |
| 300 | Pb | 36 | 35 | 0.04 | 0.0084 ± 0.0003 | 0.66 ± 0.02 | 0 | 0 | 0.1 | not resolved | vibrates |
| 700 | O | 144 | 144 | 0.09 | 0.0196 ± 0.0004 | 1.55 ± 0.03 | 0 | 0 | 0.2 | not resolved | vibrates |
| 700 | Ga | 24 | 24 | 0.10 | 0.0161 ± 0.0004 | 1.27 ± 0.03 | 0 | 0 | 0.2 | not resolved | vibrates |
| 700 | Ir | 36 | 36 | 0.09 | 0.0118 ± 0.0003 | 0.93 ± 0.02 | 0 | 0 | 0.2 | not resolved | vibrates |
| 700 | Pb | 36 | 24 | 0.13 | 0.0243 ± 0.0008 | 1.92 ± 0.06 | 0 | 0 | 1.3 | not resolved | strays |
| 1100 | O | 144 | 144 | 0.07 | 0.0332 ± 0.0009 | 2.62 ± 0.07 | 0 | 0 | 0.4 | not resolved | vibrates |
| 1100 | Ga | 24 | 24 | 0.08 | 0.0277 ± 0.0009 | 2.19 ± 0.07 | 0 | 0 | 0.3 | not resolved | vibrates |
| 1100 | Ir | 36 | 36 | 0.07 | 0.0199 ± 0.0006 | 1.57 ± 0.05 | 0 | 0 | 0.3 | not resolved | vibrates |
| 1100 | Pb | 36 | 24 | 0.15 | 0.0422 ± 0.0019 | 3.33 ± 0.15 | 0 | 0 | 1.5 | not resolved | strays |
| 1525 | O | 144 | 144 | 0.10 | 0.0519 ± 0.0006 | 4.10 ± 0.05 | 0 | 0 | 0.4 | not resolved | vibrates |
| 1525 | Ga | 24 | 24 | 0.09 | 0.0436 ± 0.0008 | 3.44 ± 0.06 | 0 | 0 | 0.3 | not resolved | vibrates |
| 1525 | Ir | 36 | 36 | 0.10 | 0.0310 ± 0.0006 | 2.45 ± 0.05 | 0 | 0 | 0.2 | not resolved | vibrates |
| 1525 | Pb | 36 | 24 | 0.16 | 0.0651 ± 0.0024 | 5.14 ± 0.19 | 0 | 0 | 1.7 | not resolved | strays |
| 1925 | O | 144 | 144 | 0.14 | 0.0714 ± 0.0028 | 5.64 ± 0.22 | 0 | 0 | 0.6 | not resolved | vibrates |
| 1925 | Ga | 24 | 24 | 0.14 | 0.0602 ± 0.0025 | 4.75 ± 0.19 | 0 | 0 | 0.5 | not resolved | vibrates |
| 1925 | Ir | 36 | 36 | 0.11 | 0.0420 ± 0.0018 | 3.32 ± 0.14 | 0 | 0 | 0.4 | not resolved | vibrates |
| 1925 | Pb | 36 | 22 | 0.25 | 0.1021 ± 0.0064 | 8.06 ± 0.51 | 0 | 0 | 1.5 | not resolved | strays |

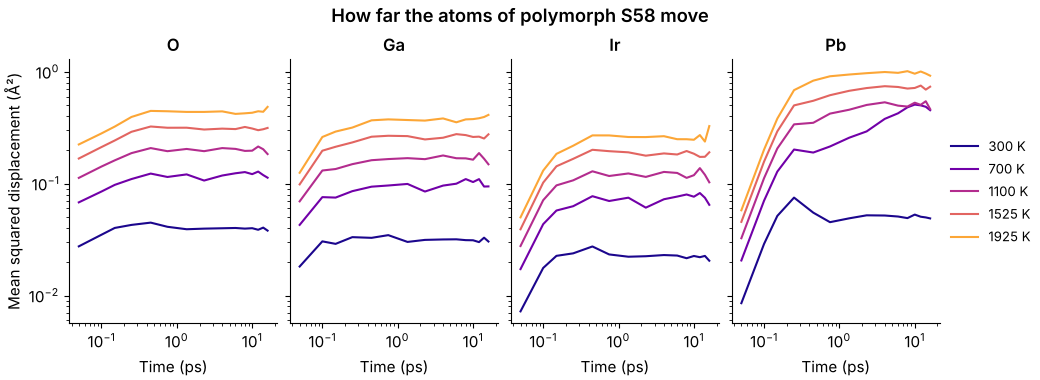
Each element's mean squared displacement against time in polymorph S58, with no defects put in. A level line is bounded motion, such as vibration or a group's turning, and one that keeps rising is hopping, diffusion or the sliding of layers or chains.

### Radial distributions

g(r) is the density of one element's atoms at a distance r from another's, over their mean density. It was gathered in the mean cell in steps of 0.05 Å, and is printed in steps of 0.1 Å from the first that isn't empty.

At 300 K:

| r (Å) | O–O | O–Ga | O–Ir | O–Pb | Ga–Ga | Ga–Ir | Ga–Pb | Ir–Ir | Ir–Pb | Pb–Pb |
| --- | --- | --- | --- | --- | --- | --- | --- | --- | --- | --- |
| 1.75 | 0 | 0.02 | 0 | 0 | 0 | 0 | 0 | 0 | 0 | 0 |
| 1.85 | 0 | 2.96 | 0.34 | 0 | 0 | 0 | 0 | 0 | 0 | 0 |
| 1.95 | 0 | 12.54 | 10.91 | 0 | 0 | 0 | 0 | 0 | 0 | 0 |
| 2.05 | 0 | 8.26 | 14.03 | 0.04 | 0 | 0 | 0 | 0 | 0 | 0 |
| 2.15 | 0 | 2.68 | 2.06 | 1.01 | 0 | 0 | 0 | 0 | 0 | 0 |
| 2.25 | 0 | 0.79 | 0.02 | 3.19 | 0 | 0 | 0 | 0 | 0 | 0 |
| 2.35 | 0 | 0.25 | 0 | 3.40 | 0 | 0 | 0 | 0 | 0 | 0 |
| 2.45 | 0.15 | 0.09 | 0 | 2.06 | 0 | 0 | 0 | 0 | 0 | 0 |
| 2.55 | 1.40 | 0.04 | 0 | 1.31 | 0 | 0 | 0 | 0 | 0 | 0 |
| 2.65 | 2.87 | 0.01 | 0 | 1.15 | 0 | 0 | 0 | 0 | 0 | 0 |
| 2.75 | 2.32 | 0 | 0 | 1.02 | 0 | 0.01 | 0 | 0 | 0 | 0 |
| 2.85 | 2.75 | 0 | 0 | 0.84 | 0.14 | 1.07 | 0 | 0.04 | 0 | 0 |
| 2.95 | 3.35 | 0 | 0 | 0.60 | 2.11 | 9.25 | 0.11 | 0.93 | 0 | 0 |
| 3.05 | 3.21 | 0 | 0 | 0.53 | 6.37 | 13.86 | 0.74 | 9.93 | 0.03 | 0 |
| 3.15 | 1.77 | 0 | 0 | 0.39 | 2.88 | 6.97 | 1.77 | 4.70 | 0.09 | 0 |
| 3.25 | 0.73 | 0.01 | 0 | 0.24 | 0.37 | 0.88 | 1.06 | 0.09 | 0.27 | 0 |
| 3.35 | 0.49 | 0.11 | 0.04 | 0.33 | 0 | 0.02 | 1.49 | 0 | 0.65 | 0.44 |
| 3.45 | 0.39 | 0.94 | 0.49 | 0.70 | 0 | 0 | 2.45 | 0 | 1.41 | 1.36 |
| 3.55 | 0.28 | 2.17 | 1.78 | 1.24 | 0 | 0 | 2.49 | 0 | 1.88 | 2.18 |
| 3.65 | 0.26 | 2.15 | 2.62 | 1.70 | 0 | 0 | 2.83 | 0 | 3.30 | 2.16 |
| 3.75 | 0.29 | 1.80 | 1.94 | 1.80 | 0 | 0 | 2.89 | 0 | 5.33 | 2.27 |
| 3.85 | 0.56 | 0.93 | 0.95 | 1.41 | 0 | 0 | 2.97 | 0 | 5.32 | 1.75 |
| 3.95 | 1.27 | 0.21 | 0.34 | 1.00 | 0 | 0 | 3.15 | 0 | 3.02 | 1.16 |
| 4.05 | 1.18 | 0.01 | 0.05 | 0.74 | 0 | 0 | 1.98 | 0 | 1.80 | 1.03 |
| 4.15 | 0.64 | 0 | 0 | 0.63 | 0 | 0 | 1.05 | 0 | 1.74 | 0.91 |
| 4.25 | 0.34 | 0 | 0 | 0.57 | 0 | 0 | 0.78 | 0 | 1.63 | 0.52 |
| 4.35 | 0.36 | 0.01 | 0.01 | 0.57 | 0 | 0 | 0.72 | 0 | 1.28 | 0.15 |
| 4.45 | 0.51 | 0.14 | 0.12 | 0.68 | 0 | 0 | 0.42 | 0 | 0.98 | 0.33 |
| 4.55 | 0.61 | 0.92 | 0.80 | 1.03 | 0 | 0 | 0.15 | 0 | 1.01 | 1.03 |
| 4.65 | 0.50 | 2.59 | 2.26 | 1.62 | 0 | 0 | 0.07 | 0 | 1.03 | 1.32 |
| 4.75 | 0.51 | 3.31 | 3.42 | 2.29 | 0 | 0 | 0.09 | 0 | 0.82 | 1.36 |
| 4.85 | 0.90 | 2.35 | 2.61 | 2.33 | 0 | 0 | 0.21 | 0 | 0.48 | 1.07 |
| 4.95 | 1.48 | 1.30 | 1.48 | 1.81 | 0 | 0 | 0.63 | 0.04 | 0.33 | 1.20 |
| 5.05 | 1.89 | 0.93 | 1.08 | 1.39 | 0.12 | 0.09 | 1.08 | 0.63 | 0.19 | 1.41 |
| 5.15 | 1.92 | 0.79 | 0.71 | 1.27 | 1.22 | 1.12 | 1.35 | 2.19 | 0.22 | 1.27 |
| 5.25 | 1.68 | 0.71 | 0.56 | 1.10 | 3.45 | 2.83 | 1.27 | 3.98 | 0.43 | 0.93 |
| 5.35 | 1.35 | 0.59 | 0.49 | 0.85 | 2.68 | 2.07 | 0.94 | 2.06 | 0.60 | 0.38 |
| 5.45 | 0.90 | 0.48 | 0.55 | 0.70 | 0.47 | 0.51 | 0.95 | 0.13 | 0.75 | 0.08 |
| 5.55 | 0.42 | 0.36 | 0.50 | 0.95 | 0.04 | 0.07 | 1.65 | 0.02 | 1.07 | 0.01 |
| 5.65 | 0.27 | 0.32 | 0.40 | 1.16 | 0 | 0.14 | 2.39 | 0.11 | 1.56 | 0.03 |
| 5.75 | 0.42 | 0.31 | 0.20 | 1.12 | 0 | 0.42 | 2.44 | 0.37 | 2.04 | 0.20 |
| 5.85 | 0.74 | 0.27 | 0.12 | 0.82 | 0.08 | 0.94 | 2.02 | 0.77 | 1.41 | 0.53 |
| 5.95 | 1.11 | 0.29 | 0.23 | 0.55 | 0.99 | 1.94 | 1.08 | 1.95 | 0.56 | 1.11 |

At 700 K:

| r (Å) | O–O | O–Ga | O–Ir | O–Pb | Ga–Ga | Ga–Ir | Ga–Pb | Ir–Ir | Ir–Pb | Pb–Pb |
| --- | --- | --- | --- | --- | --- | --- | --- | --- | --- | --- |
| 1.75 | 0 | 0.39 | 0.01 | 0 | 0 | 0 | 0 | 0 | 0 | 0 |
| 1.85 | 0 | 4.42 | 1.35 | 0 | 0 | 0 | 0 | 0 | 0 | 0 |
| 1.95 | 0 | 9.91 | 9.65 | 0.01 | 0 | 0 | 0 | 0 | 0 | 0 |
| 2.05 | 0 | 7.42 | 12.29 | 0.20 | 0 | 0 | 0 | 0 | 0 | 0 |
| 2.15 | 0 | 3.59 | 3.76 | 1.42 | 0 | 0 | 0 | 0 | 0 | 0 |
| 2.25 | 0 | 1.20 | 0.42 | 2.69 | 0 | 0 | 0 | 0 | 0 | 0 |
| 2.35 | 0.04 | 0.42 | 0.02 | 2.88 | 0 | 0 | 0 | 0 | 0 | 0 |
| 2.45 | 0.42 | 0.22 | 0 | 2.15 | 0 | 0 | 0 | 0 | 0 | 0 |
| 2.55 | 1.45 | 0.06 | 0 | 1.51 | 0 | 0 | 0 | 0.04 | 0 | 0 |
| 2.65 | 2.35 | 0.05 | 0 | 1.09 | 0 | 0.01 | 0 | 0.13 | 0 | 0 |
| 2.75 | 2.61 | 0.02 | 0 | 0.90 | 0.05 | 0.21 | 0 | 0.18 | 0.01 | 0 |
| 2.85 | 2.77 | 0.01 | 0 | 0.80 | 0.46 | 2.36 | 0.02 | 0.48 | 0.01 | 0 |
| 2.95 | 3.00 | 0.01 | 0 | 0.68 | 2.58 | 8.18 | 0.09 | 2.15 | 0.06 | 0 |
| 3.05 | 2.80 | 0.01 | 0 | 0.61 | 4.35 | 11.47 | 0.43 | 6.54 | 0.20 | 0 |
| 3.15 | 1.96 | 0.01 | 0 | 0.51 | 3.05 | 7.40 | 0.76 | 5.38 | 0.48 | 0.03 |
| 3.25 | 1.11 | 0.08 | 0.05 | 0.51 | 1.03 | 2.14 | 1.13 | 1.00 | 0.83 | 0.16 |
| 3.35 | 0.55 | 0.35 | 0.21 | 0.59 | 0.32 | 0.45 | 1.50 | 0.02 | 1.17 | 0.68 |
| 3.45 | 0.40 | 0.98 | 0.77 | 0.77 | 0.06 | 0.03 | 1.84 | 0 | 1.58 | 1.06 |
| 3.55 | 0.32 | 1.79 | 1.57 | 1.00 | 0 | 0 | 2.62 | 0 | 1.93 | 1.73 |
| 3.65 | 0.29 | 2.01 | 2.00 | 1.35 | 0 | 0 | 2.94 | 0 | 2.99 | 1.92 |
| 3.75 | 0.35 | 1.62 | 1.77 | 1.39 | 0 | 0 | 2.90 | 0 | 4.14 | 2.03 |
| 3.85 | 0.58 | 0.97 | 1.08 | 1.36 | 0 | 0 | 2.61 | 0 | 4.20 | 1.68 |
| 3.95 | 1.03 | 0.43 | 0.54 | 1.15 | 0 | 0 | 2.66 | 0 | 3.34 | 1.48 |
| 4.05 | 1.11 | 0.14 | 0.22 | 0.90 | 0 | 0 | 2.13 | 0 | 2.45 | 1.07 |
| 4.15 | 0.78 | 0.03 | 0.06 | 0.75 | 0 | 0 | 1.78 | 0 | 1.57 | 0.92 |
| 4.25 | 0.46 | 0.02 | 0.04 | 0.64 | 0 | 0 | 1.32 | 0 | 1.33 | 0.69 |
| 4.35 | 0.38 | 0.09 | 0.08 | 0.67 | 0 | 0 | 1.10 | 0 | 1.15 | 0.71 |
| 4.45 | 0.44 | 0.38 | 0.32 | 0.82 | 0 | 0 | 0.74 | 0 | 0.95 | 0.72 |
| 4.55 | 0.47 | 1.13 | 1.02 | 1.14 | 0 | 0 | 0.58 | 0 | 0.87 | 1.05 |
| 4.65 | 0.56 | 2.10 | 2.10 | 1.58 | 0 | 0 | 0.50 | 0 | 0.76 | 1.11 |
| 4.75 | 0.68 | 2.76 | 2.74 | 1.95 | 0 | 0.01 | 0.35 | 0 | 0.78 | 1.37 |
| 4.85 | 0.98 | 2.32 | 2.42 | 1.98 | 0 | 0.02 | 0.45 | 0.02 | 0.57 | 1.20 |
| 4.95 | 1.40 | 1.53 | 1.59 | 1.85 | 0.10 | 0.13 | 0.49 | 0.14 | 0.45 | 1.12 |
| 5.05 | 1.71 | 1.02 | 1.05 | 1.52 | 0.45 | 0.42 | 0.68 | 0.75 | 0.42 | 1.00 |
| 5.15 | 1.76 | 0.80 | 0.83 | 1.28 | 1.45 | 1.21 | 0.80 | 1.96 | 0.51 | 1.00 |
| 5.25 | 1.64 | 0.67 | 0.68 | 1.02 | 2.46 | 1.93 | 0.92 | 3.11 | 0.60 | 0.79 |
| 5.35 | 1.33 | 0.60 | 0.58 | 0.90 | 2.17 | 1.78 | 1.13 | 2.16 | 0.71 | 0.53 |
| 5.45 | 0.94 | 0.48 | 0.50 | 0.87 | 0.96 | 0.94 | 1.33 | 0.78 | 0.90 | 0.42 |
| 5.55 | 0.64 | 0.42 | 0.46 | 0.98 | 0.37 | 0.33 | 1.66 | 0.20 | 1.14 | 0.35 |
| 5.65 | 0.49 | 0.39 | 0.37 | 1.06 | 0.09 | 0.22 | 1.99 | 0.12 | 1.37 | 0.35 |
| 5.75 | 0.49 | 0.35 | 0.33 | 1.01 | 0.07 | 0.51 | 2.13 | 0.30 | 1.47 | 0.42 |
| 5.85 | 0.68 | 0.37 | 0.30 | 0.84 | 0.51 | 1.06 | 1.85 | 0.78 | 1.23 | 0.57 |
| 5.95 | 0.98 | 0.44 | 0.38 | 0.70 | 1.32 | 1.72 | 1.44 | 1.96 | 0.86 | 0.68 |

At 1100 K:

| r (Å) | O–O | O–Ga | O–Ir | O–Pb | Ga–Ga | Ga–Ir | Ga–Pb | Ir–Ir | Ir–Pb | Pb–Pb |
| --- | --- | --- | --- | --- | --- | --- | --- | --- | --- | --- |
| 1.65 | 0 | 0.03 | 0 | 0 | 0 | 0 | 0 | 0 | 0 | 0 |
| 1.75 | 0 | 0.88 | 0.06 | 0 | 0 | 0 | 0 | 0 | 0 | 0 |
| 1.85 | 0 | 5.10 | 2.03 | 0 | 0 | 0 | 0 | 0 | 0 | 0 |
| 1.95 | 0 | 8.40 | 9.06 | 0.02 | 0 | 0 | 0 | 0 | 0 | 0 |
| 2.05 | 0 | 6.63 | 10.30 | 0.37 | 0 | 0 | 0 | 0 | 0 | 0 |
| 2.15 | 0 | 3.49 | 4.74 | 1.51 | 0 | 0 | 0 | 0 | 0 | 0 |
| 2.25 | 0.01 | 1.63 | 1.14 | 2.46 | 0 | 0 | 0 | 0 | 0 | 0 |
| 2.35 | 0.13 | 0.75 | 0.17 | 2.55 | 0 | 0 | 0 | 0 | 0 | 0 |
| 2.45 | 0.59 | 0.38 | 0.02 | 2.13 | 0 | 0 | 0 | 0 | 0 | 0 |
| 2.55 | 1.37 | 0.18 | 0 | 1.56 | 0 | 0.01 | 0 | 0.05 | 0 | 0 |
| 2.65 | 2.21 | 0.08 | 0 | 1.20 | 0.03 | 0.06 | 0 | 0.17 | 0.01 | 0 |
| 2.75 | 2.55 | 0.05 | 0 | 0.99 | 0.07 | 0.70 | 0 | 0.35 | 0.01 | 0 |
| 2.85 | 2.69 | 0.03 | 0 | 0.84 | 0.86 | 2.78 | 0.03 | 0.95 | 0.04 | 0 |
| 2.95 | 2.80 | 0.01 | 0 | 0.71 | 2.24 | 7.22 | 0.19 | 2.38 | 0.09 | 0 |
| 3.05 | 2.57 | 0.02 | 0 | 0.70 | 3.44 | 9.18 | 0.41 | 5.09 | 0.27 | 0.01 |
| 3.15 | 1.92 | 0.06 | 0.03 | 0.64 | 2.56 | 7.24 | 0.68 | 4.93 | 0.51 | 0.12 |
| 3.25 | 1.30 | 0.15 | 0.11 | 0.62 | 1.62 | 3.69 | 1.23 | 1.81 | 0.79 | 0.25 |
| 3.35 | 0.75 | 0.49 | 0.32 | 0.66 | 0.66 | 1.08 | 1.49 | 0.30 | 1.21 | 0.64 |
| 3.45 | 0.49 | 1.02 | 0.79 | 0.79 | 0.22 | 0.22 | 2.04 | 0.01 | 1.65 | 1.11 |
| 3.55 | 0.38 | 1.46 | 1.38 | 0.91 | 0.11 | 0.04 | 2.34 | 0 | 2.14 | 1.50 |
| 3.65 | 0.32 | 1.68 | 1.74 | 1.14 | 0.04 | 0.02 | 2.72 | 0 | 2.85 | 1.90 |
| 3.75 | 0.39 | 1.55 | 1.60 | 1.19 | 0 | 0 | 2.85 | 0 | 3.65 | 1.75 |
| 3.85 | 0.60 | 1.05 | 1.11 | 1.19 | 0 | 0 | 2.73 | 0 | 3.83 | 1.73 |
| 3.95 | 0.91 | 0.57 | 0.69 | 1.11 | 0 | 0 | 2.51 | 0 | 3.24 | 1.42 |
| 4.05 | 1.00 | 0.27 | 0.33 | 0.98 | 0 | 0 | 1.98 | 0 | 2.54 | 1.26 |
| 4.15 | 0.80 | 0.10 | 0.13 | 0.81 | 0 | 0 | 1.74 | 0 | 1.79 | 1.03 |
| 4.25 | 0.61 | 0.09 | 0.10 | 0.77 | 0 | 0 | 1.36 | 0 | 1.43 | 0.81 |
| 4.35 | 0.46 | 0.21 | 0.18 | 0.81 | 0 | 0 | 1.07 | 0 | 1.10 | 0.69 |
| 4.45 | 0.45 | 0.54 | 0.47 | 0.94 | 0 | 0 | 0.94 | 0 | 0.98 | 0.86 |
| 4.55 | 0.47 | 1.18 | 1.10 | 1.17 | 0 | 0 | 0.75 | 0 | 0.93 | 0.93 |
| 4.65 | 0.60 | 1.88 | 1.84 | 1.49 | 0.01 | 0 | 0.66 | 0 | 0.75 | 1.21 |
| 4.75 | 0.76 | 2.34 | 2.34 | 1.74 | 0.04 | 0.01 | 0.57 | 0 | 0.77 | 1.18 |
| 4.85 | 0.98 | 2.15 | 2.24 | 1.87 | 0.09 | 0.09 | 0.60 | 0.05 | 0.66 | 1.17 |
| 4.95 | 1.29 | 1.59 | 1.69 | 1.78 | 0.22 | 0.22 | 0.65 | 0.30 | 0.59 | 1.12 |
| 5.05 | 1.51 | 1.19 | 1.20 | 1.58 | 0.75 | 0.59 | 0.65 | 0.77 | 0.58 | 1.03 |
| 5.15 | 1.59 | 0.84 | 0.89 | 1.28 | 1.28 | 1.05 | 0.70 | 1.63 | 0.54 | 0.83 |
| 5.25 | 1.53 | 0.73 | 0.71 | 1.07 | 1.78 | 1.49 | 0.81 | 2.45 | 0.62 | 0.81 |
| 5.35 | 1.29 | 0.60 | 0.62 | 0.98 | 1.78 | 1.60 | 1.01 | 2.15 | 0.69 | 0.57 |
| 5.45 | 1.05 | 0.51 | 0.53 | 0.91 | 1.23 | 1.09 | 1.22 | 1.22 | 0.84 | 0.52 |
| 5.55 | 0.80 | 0.47 | 0.48 | 0.97 | 0.66 | 0.60 | 1.50 | 0.52 | 1.05 | 0.46 |
| 5.65 | 0.66 | 0.41 | 0.43 | 0.98 | 0.28 | 0.49 | 1.75 | 0.28 | 1.19 | 0.37 |
| 5.75 | 0.65 | 0.42 | 0.37 | 0.96 | 0.29 | 0.65 | 1.86 | 0.45 | 1.27 | 0.52 |
| 5.85 | 0.74 | 0.44 | 0.35 | 0.90 | 0.61 | 1.02 | 1.75 | 0.81 | 1.23 | 0.56 |
| 5.95 | 0.92 | 0.54 | 0.43 | 0.79 | 1.21 | 1.60 | 1.49 | 1.71 | 0.99 | 0.72 |

At 1525 K:

| r (Å) | O–O | O–Ga | O–Ir | O–Pb | Ga–Ga | Ga–Ir | Ga–Pb | Ir–Ir | Ir–Pb | Pb–Pb |
| --- | --- | --- | --- | --- | --- | --- | --- | --- | --- | --- |
| 1.65 | 0 | 0.06 | 0 | 0 | 0 | 0 | 0 | 0 | 0 | 0 |
| 1.75 | 0 | 1.74 | 0.21 | 0 | 0 | 0 | 0 | 0 | 0 | 0 |
| 1.85 | 0 | 5.18 | 2.90 | 0 | 0 | 0 | 0 | 0 | 0 | 0 |
| 1.95 | 0 | 7.15 | 8.17 | 0.08 | 0 | 0 | 0 | 0 | 0 | 0 |
| 2.05 | 0 | 5.61 | 8.97 | 0.60 | 0 | 0 | 0 | 0 | 0 | 0 |
| 2.15 | 0.01 | 3.65 | 5.01 | 1.53 | 0 | 0 | 0 | 0 | 0 | 0 |
| 2.25 | 0.04 | 1.80 | 1.69 | 2.37 | 0 | 0 | 0 | 0 | 0 | 0 |
| 2.35 | 0.23 | 1.01 | 0.49 | 2.34 | 0 | 0 | 0 | 0 | 0 | 0 |
| 2.45 | 0.68 | 0.56 | 0.14 | 1.97 | 0 | 0 | 0 | 0.01 | 0 | 0 |
| 2.55 | 1.45 | 0.33 | 0.05 | 1.53 | 0 | 0.04 | 0 | 0.07 | 0 | 0 |
| 2.65 | 2.05 | 0.20 | 0.01 | 1.25 | 0.19 | 0.20 | 0 | 0.24 | 0 | 0 |
| 2.75 | 2.46 | 0.11 | 0 | 1.06 | 0.43 | 0.89 | 0.01 | 0.47 | 0.01 | 0 |
| 2.85 | 2.61 | 0.07 | 0 | 0.86 | 0.87 | 3.16 | 0.07 | 1.07 | 0.06 | 0 |
| 2.95 | 2.56 | 0.08 | 0 | 0.79 | 2.22 | 6.13 | 0.22 | 2.22 | 0.16 | 0.02 |
| 3.05 | 2.27 | 0.08 | 0.02 | 0.72 | 2.37 | 7.89 | 0.53 | 4.42 | 0.30 | 0.09 |
| 3.15 | 1.86 | 0.12 | 0.05 | 0.67 | 2.37 | 6.75 | 0.79 | 4.37 | 0.57 | 0.18 |
| 3.25 | 1.38 | 0.29 | 0.17 | 0.70 | 1.86 | 4.06 | 1.36 | 2.46 | 0.88 | 0.45 |
| 3.35 | 0.96 | 0.54 | 0.43 | 0.68 | 0.91 | 2.09 | 1.62 | 0.70 | 1.25 | 0.80 |
| 3.45 | 0.63 | 0.90 | 0.82 | 0.85 | 0.35 | 0.78 | 1.99 | 0.09 | 1.68 | 0.97 |
| 3.55 | 0.49 | 1.24 | 1.17 | 0.93 | 0.23 | 0.16 | 2.31 | 0.01 | 2.28 | 1.32 |
| 3.65 | 0.44 | 1.45 | 1.41 | 1.04 | 0.10 | 0.07 | 2.74 | 0 | 2.86 | 1.45 |
| 3.75 | 0.46 | 1.36 | 1.40 | 1.06 | 0.01 | 0.01 | 2.58 | 0 | 3.25 | 1.72 |
| 3.85 | 0.64 | 1.09 | 1.13 | 1.06 | 0 | 0 | 2.51 | 0 | 3.43 | 1.35 |
| 3.95 | 0.85 | 0.69 | 0.79 | 1.06 | 0 | 0 | 2.10 | 0 | 2.83 | 1.39 |
| 4.05 | 0.90 | 0.43 | 0.48 | 0.99 | 0 | 0 | 2.08 | 0 | 2.41 | 1.61 |
| 4.15 | 0.80 | 0.25 | 0.29 | 0.93 | 0 | 0 | 1.71 | 0 | 1.95 | 1.16 |
| 4.25 | 0.65 | 0.24 | 0.21 | 0.88 | 0 | 0 | 1.31 | 0 | 1.53 | 1.00 |
| 4.35 | 0.51 | 0.38 | 0.31 | 0.87 | 0 | 0 | 1.23 | 0 | 1.33 | 1.08 |
| 4.45 | 0.50 | 0.67 | 0.60 | 1.03 | 0 | 0 | 0.96 | 0 | 1.19 | 0.91 |
| 4.55 | 0.53 | 1.14 | 1.10 | 1.25 | 0 | 0.01 | 0.79 | 0 | 0.95 | 0.97 |
| 4.65 | 0.60 | 1.65 | 1.59 | 1.40 | 0.03 | 0 | 0.73 | 0 | 0.95 | 0.99 |
| 4.75 | 0.74 | 1.91 | 2.02 | 1.61 | 0.03 | 0.04 | 0.56 | 0.02 | 0.74 | 0.96 |
| 4.85 | 0.97 | 1.90 | 1.98 | 1.62 | 0.18 | 0.15 | 0.62 | 0.10 | 0.64 | 1.05 |
| 4.95 | 1.17 | 1.64 | 1.70 | 1.69 | 0.39 | 0.27 | 0.67 | 0.29 | 0.68 | 1.00 |
| 5.05 | 1.32 | 1.30 | 1.33 | 1.47 | 0.69 | 0.62 | 0.76 | 0.71 | 0.61 | 0.98 |
| 5.15 | 1.42 | 1.01 | 0.99 | 1.32 | 1.14 | 0.94 | 0.79 | 1.45 | 0.67 | 0.79 |
| 5.25 | 1.40 | 0.77 | 0.79 | 1.16 | 1.36 | 1.30 | 0.92 | 1.92 | 0.61 | 0.73 |
| 5.35 | 1.31 | 0.63 | 0.65 | 1.05 | 1.43 | 1.34 | 1.07 | 2.02 | 0.68 | 0.65 |
| 5.45 | 1.14 | 0.58 | 0.60 | 1.01 | 1.19 | 1.13 | 1.18 | 1.53 | 0.80 | 0.60 |
| 5.55 | 0.96 | 0.51 | 0.51 | 0.95 | 0.88 | 0.83 | 1.34 | 0.89 | 0.94 | 0.56 |
| 5.65 | 0.84 | 0.45 | 0.49 | 0.97 | 0.70 | 0.68 | 1.55 | 0.53 | 1.14 | 0.55 |
| 5.75 | 0.80 | 0.48 | 0.45 | 0.94 | 0.46 | 0.75 | 1.61 | 0.51 | 1.21 | 0.54 |
| 5.85 | 0.80 | 0.54 | 0.45 | 0.87 | 0.76 | 1.05 | 1.52 | 0.85 | 1.13 | 0.59 |
| 5.95 | 0.90 | 0.60 | 0.52 | 0.80 | 1.07 | 1.38 | 1.43 | 1.44 | 1.03 | 0.66 |

At 1925 K:

| r (Å) | O–O | O–Ga | O–Ir | O–Pb | Ga–Ga | Ga–Ir | Ga–Pb | Ir–Ir | Ir–Pb | Pb–Pb |
| --- | --- | --- | --- | --- | --- | --- | --- | --- | --- | --- |
| 1.65 | 0 | 0.19 | 0 | 0 | 0 | 0 | 0 | 0 | 0 | 0 |
| 1.75 | 0 | 2.28 | 0.38 | 0 | 0 | 0 | 0 | 0 | 0 | 0 |
| 1.85 | 0 | 5.48 | 3.18 | 0.01 | 0 | 0 | 0 | 0 | 0 | 0 |
| 1.95 | 0 | 6.54 | 7.53 | 0.15 | 0 | 0 | 0 | 0 | 0 | 0 |
| 2.05 | 0 | 5.08 | 8.40 | 0.66 | 0 | 0 | 0 | 0 | 0 | 0 |
| 2.15 | 0.02 | 3.16 | 5.01 | 1.64 | 0 | 0 | 0 | 0 | 0 | 0 |
| 2.25 | 0.09 | 1.88 | 2.09 | 2.16 | 0 | 0 | 0 | 0 | 0 | 0 |
| 2.35 | 0.30 | 1.07 | 0.81 | 2.13 | 0 | 0 | 0 | 0 | 0 | 0 |
| 2.45 | 0.79 | 0.67 | 0.27 | 1.86 | 0 | 0 | 0 | 0 | 0.01 | 0 |
| 2.55 | 1.39 | 0.45 | 0.11 | 1.58 | 0 | 0.05 | 0 | 0.09 | 0 | 0 |
| 2.65 | 1.99 | 0.33 | 0.03 | 1.26 | 0.11 | 0.27 | 0.01 | 0.23 | 0.02 | 0 |
| 2.75 | 2.36 | 0.17 | 0.02 | 1.13 | 0.36 | 1.00 | 0.03 | 0.50 | 0 | 0 |
| 2.85 | 2.47 | 0.17 | 0.01 | 0.89 | 0.95 | 3.10 | 0.09 | 1.05 | 0.13 | 0.01 |
| 2.95 | 2.41 | 0.12 | 0.01 | 0.84 | 1.74 | 5.77 | 0.26 | 2.21 | 0.21 | 0.04 |
| 3.05 | 2.16 | 0.14 | 0.03 | 0.78 | 1.93 | 7.22 | 0.47 | 3.68 | 0.39 | 0.12 |
| 3.15 | 1.87 | 0.20 | 0.07 | 0.76 | 2.10 | 6.26 | 0.77 | 4.37 | 0.65 | 0.34 |
| 3.25 | 1.50 | 0.35 | 0.21 | 0.70 | 1.68 | 4.26 | 1.29 | 2.62 | 0.85 | 0.46 |
| 3.35 | 0.99 | 0.59 | 0.42 | 0.78 | 1.28 | 2.59 | 1.57 | 1.06 | 1.41 | 0.68 |
| 3.45 | 0.76 | 0.84 | 0.78 | 0.83 | 0.72 | 1.27 | 1.84 | 0.33 | 1.65 | 1.02 |
| 3.55 | 0.58 | 1.15 | 1.02 | 0.87 | 0.44 | 0.40 | 2.45 | 0.06 | 2.17 | 1.28 |
| 3.65 | 0.48 | 1.24 | 1.24 | 0.93 | 0.28 | 0.16 | 2.72 | 0.01 | 2.81 | 1.33 |
| 3.75 | 0.53 | 1.27 | 1.33 | 1.04 | 0.08 | 0.03 | 2.65 | 0 | 3.04 | 1.35 |
| 3.85 | 0.64 | 1.12 | 1.15 | 0.99 | 0.03 | 0.02 | 2.42 | 0 | 3.05 | 1.47 |
| 3.95 | 0.77 | 0.76 | 0.83 | 1.06 | 0 | 0.01 | 2.08 | 0 | 2.82 | 1.55 |
| 4.05 | 0.83 | 0.52 | 0.60 | 0.99 | 0 | 0 | 1.86 | 0 | 2.40 | 1.41 |
| 4.15 | 0.78 | 0.35 | 0.39 | 0.94 | 0.01 | 0 | 1.49 | 0 | 1.86 | 1.30 |
| 4.25 | 0.64 | 0.32 | 0.31 | 0.94 | 0 | 0 | 1.44 | 0 | 1.59 | 1.22 |
| 4.35 | 0.56 | 0.41 | 0.39 | 0.97 | 0 | 0 | 1.17 | 0 | 1.31 | 1.00 |
| 4.45 | 0.53 | 0.72 | 0.66 | 1.06 | 0 | 0 | 1.01 | 0 | 1.23 | 1.07 |
| 4.55 | 0.56 | 1.11 | 1.05 | 1.19 | 0.05 | 0 | 0.96 | 0 | 1.00 | 0.91 |
| 4.65 | 0.64 | 1.48 | 1.51 | 1.39 | 0.04 | 0.01 | 0.92 | 0.01 | 1.00 | 0.82 |
| 4.75 | 0.75 | 1.77 | 1.78 | 1.51 | 0.12 | 0.06 | 0.78 | 0.03 | 0.82 | 1.01 |
| 4.85 | 0.95 | 1.72 | 1.86 | 1.53 | 0.25 | 0.15 | 0.73 | 0.12 | 0.75 | 0.91 |
| 4.95 | 1.12 | 1.60 | 1.67 | 1.56 | 0.41 | 0.31 | 0.71 | 0.31 | 0.69 | 1.01 |
| 5.05 | 1.26 | 1.31 | 1.31 | 1.44 | 0.68 | 0.57 | 0.75 | 0.67 | 0.69 | 0.96 |
| 5.15 | 1.38 | 1.07 | 1.06 | 1.35 | 1.06 | 0.95 | 0.73 | 1.23 | 0.64 | 0.88 |
| 5.25 | 1.33 | 0.87 | 0.86 | 1.23 | 1.24 | 1.16 | 0.83 | 1.73 | 0.64 | 0.74 |
| 5.35 | 1.28 | 0.71 | 0.71 | 1.10 | 1.19 | 1.19 | 1.00 | 1.76 | 0.76 | 0.74 |
| 5.45 | 1.14 | 0.60 | 0.64 | 1.06 | 1.17 | 1.12 | 1.17 | 1.58 | 0.82 | 0.66 |
| 5.55 | 1.00 | 0.52 | 0.54 | 1.02 | 0.95 | 0.95 | 1.31 | 1.12 | 0.91 | 0.62 |
| 5.65 | 0.92 | 0.51 | 0.49 | 0.99 | 0.74 | 0.82 | 1.39 | 0.75 | 1.01 | 0.63 |
| 5.75 | 0.87 | 0.50 | 0.48 | 0.97 | 0.64 | 0.75 | 1.52 | 0.64 | 1.15 | 0.57 |
| 5.85 | 0.86 | 0.56 | 0.50 | 0.87 | 0.81 | 1.00 | 1.50 | 0.91 | 1.08 | 0.63 |
| 5.95 | 0.91 | 0.67 | 0.54 | 0.81 | 1.17 | 1.24 | 1.46 | 1.34 | 1.01 | 0.68 |

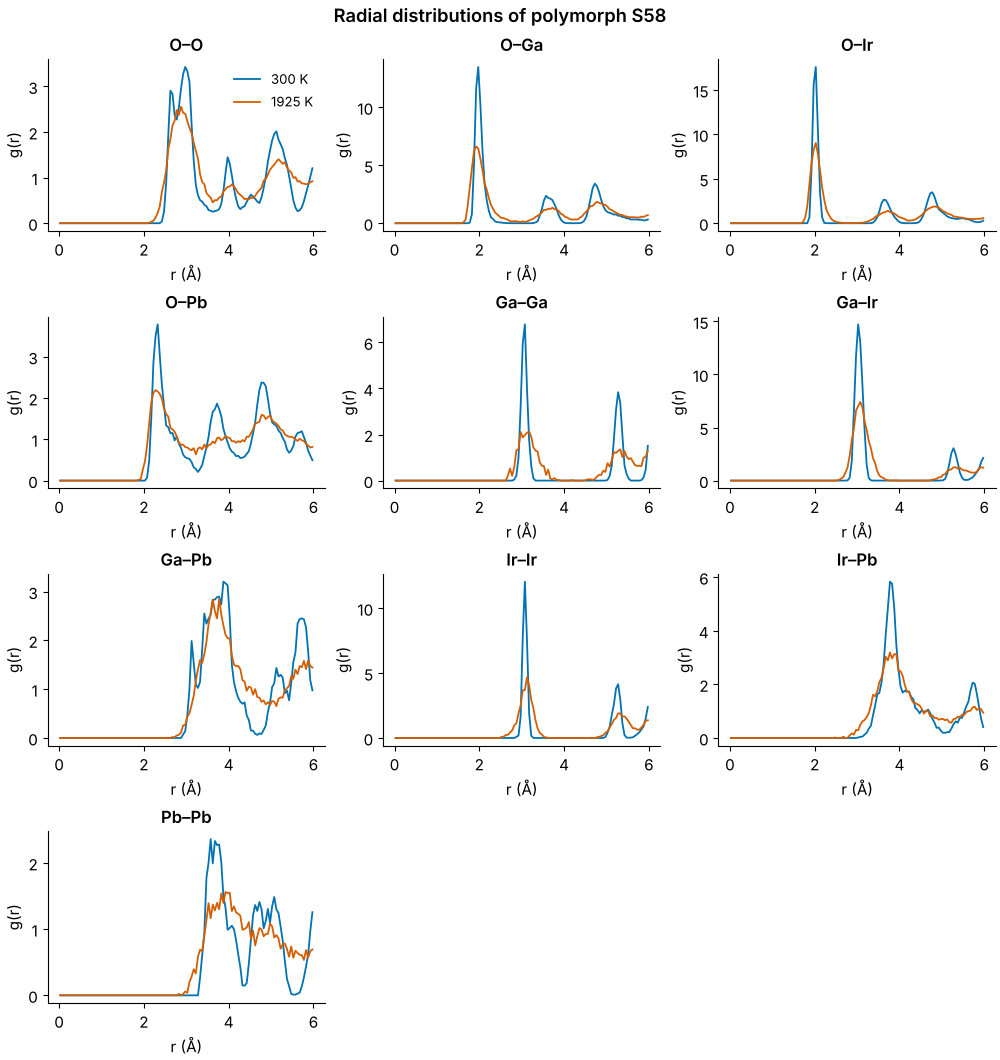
The radial distribution of each pair of elements in polymorph S58, at 300 and 1925 K.

The number of neighbours is the integral of 4πr²ρ g(r) out to the minimum after the first peak, on the finer steps. A peak under 0.8 doesn't count, and a pair is left out unless g(r), smoothed, then falls to under 1 and under 0.6 of the peak within the range gathered.

| T (K) | Pair | Peak (Å) | Height | Minimum (Å) | Of the second round the first | Of the first round the second |
| --- | --- | --- | --- | --- | --- | --- |
| 300 | O–O | 2.98 | 3.4 | 3.65 | 9.15 | 9.15 |
| 700 | O–O | 2.98 | 3.0 | 3.65 | 9.12 | 9.12 |
| 1100 | O–O | 2.93 | 2.8 | 3.65 | 9.09 | 9.09 |
| 1525 | O–O | 2.88 | 2.6 | 3.70 | 9.18 | 9.18 |
| 1925 | O–O | 2.88 | 2.6 | 3.70 | 9.11 | 9.11 |
| 300 | O–Ga | 1.98 | 13.5 | 2.90 | 1.00 | 6.00 |
| 700 | O–Ga | 1.98 | 10.2 | 2.95 | 1.00 | 6.00 |
| 1100 | O–Ga | 1.98 | 8.6 | 3.00 | 1.00 | 5.99 |
| 1525 | O–Ga | 1.93 | 7.4 | 2.90 | 0.99 | 5.94 |
| 1925 | O–Ga | 1.93 | 6.6 | 3.00 | 0.99 | 5.93 |
| 300 | O–Ir | 2.02 | 17.6 | 2.45 | 1.50 | 6.00 |
| 700 | O–Ir | 2.02 | 14.1 | 2.55 | 1.50 | 6.00 |
| 1100 | O–Ir | 2.02 | 11.6 | 2.70 | 1.50 | 6.00 |
| 1525 | O–Ir | 2.02 | 9.6 | 2.85 | 1.50 | 6.00 |
| 1925 | O–Ir | 2.02 | 9.0 | 2.90 | 1.50 | 6.00 |
| 300 | O–Pb | 2.33 | 3.8 | 3.30 | 1.35 | 5.39 |
| 700 | O–Pb | 2.33 | 3.1 | 3.25 | 1.33 | 5.34 |
| 1100 | O–Pb | 2.27 | 2.7 | 3.25 | 1.36 | 5.44 |
| 1525 | O–Pb | 2.33 | 2.4 | 3.20 | 1.31 | 5.24 |
| 1925 | O–Pb | 2.27 | 2.2 | 3.25 | 1.35 | 5.40 |
| 300 | Ga–Ga | 3.08 | 6.8 | 3.45 | 1.00 | 1.00 |
| 700 | Ga–Ga | 3.08 | 4.6 | 3.65 | 1.00 | 1.00 |
| 1100 | Ga–Ga | 3.03 | 3.7 | 3.85 | 1.00 | 1.00 |
| 1525 | Ga–Ga | 3.18 | 2.7 | 3.95 | 1.00 | 1.00 |
| 1925 | Ga–Ga | 3.18 | 2.1 | 4.05 | 1.00 | 1.00 |
| 300 | Ga–Ir | 3.03 | 14.7 | 3.50 | 4.00 | 2.67 |
| 700 | Ga–Ir | 3.08 | 11.5 | 3.65 | 4.00 | 2.67 |
| 1100 | Ga–Ir | 3.03 | 9.3 | 3.90 | 4.00 | 2.67 |
| 1525 | Ga–Ir | 3.08 | 8.1 | 3.95 | 4.00 | 2.67 |
| 1925 | Ga–Ir | 3.08 | 7.4 | 4.35 | 4.00 | 2.67 |
| 300 | Ga–Pb | 3.88 | 3.2 | 4.70 | 5.08 | 3.38 |
| 700 | Ga–Pb | 3.68 | 3.1 | 4.75 | 5.43 | 3.62 |
| 1100 | Ga–Pb | 3.73 | 2.9 | 4.80 | 5.55 | 3.70 |
| 1525 | Ga–Pb | 3.62 | 2.8 | 4.80 | 5.45 | 3.63 |
| 1925 | Ga–Pb | 3.78 | 2.9 | 5.00 | 5.87 | 3.91 |
| 300 | Ir–Ir | 3.08 | 12.0 | 3.40 | 2.00 | 2.00 |
| 700 | Ir–Ir | 3.08 | 7.2 | 3.55 | 2.00 | 2.00 |
| 1100 | Ir–Ir | 3.12 | 5.6 | 3.65 | 2.00 | 2.00 |
| 1525 | Ir–Ir | 3.08 | 4.7 | 3.70 | 2.00 | 2.00 |
| 1925 | Ir–Ir | 3.12 | 4.7 | 3.80 | 2.00 | 2.00 |
| 300 | Ir–Pb | 3.78 | 5.8 | 5.10 | 6.95 | 6.95 |
| 700 | Ir–Pb | 3.78 | 4.3 | 5.05 | 6.64 | 6.64 |
| 1100 | Ir–Pb | 3.83 | 3.9 | 5.15 | 6.83 | 6.83 |
| 1525 | Ir–Pb | 3.83 | 3.4 | 5.10 | 6.71 | 6.71 |
| 1925 | Ir–Pb | 3.78 | 3.2 | 5.20 | 6.85 | 6.85 |
| 300 | Pb–Pb | 3.58 | 2.4 | 4.40 | 2.68 | 2.68 |
| 700 | Pb–Pb | 3.68 | 2.1 | 4.35 | 2.65 | 2.65 |
| 1100 | Pb–Pb | 3.62 | 1.9 | 4.35 | 2.64 | 2.64 |
| 1525 | Pb–Pb | 3.73 | 1.9 | 5.75 | 6.41 | 6.41 |
| 1925 | Pb–Pb | 3.93 | 1.6 | 5.80 | 6.52 | 6.52 |

### Vibrational spectra

Each element's spectrum is the power of the Fourier transform of its velocities, in overlapping windows of 4 ps, with the frequencies corrected for the time step. For comparison the 720 harmonic modes of the same box were found at 0 K by finite displacements, up to 19.6 THz, and none is imaginary beyond 0.3i THz. The difference between the two is from expansion and anharmonic motion.

The spectrum of O in 1/THz, smoothed by a Gaussian of σ = 0.30 THz, up to 22.2 THz and without the empty rows:

| THz | Harmonic | 300 K | 700 K | 1100 K | 1525 K | 1925 K |
| --- | --- | --- | --- | --- | --- | --- |
| 0.25 | 0.001 | 0.000 | 0.001 | 0.001 | 0.001 | 0.002 |
| 0.75 | 0.002 | 0.003 | 0.004 | 0.004 | 0.005 | 0.006 |
| 1.25 | 0.006 | 0.007 | 0.008 | 0.008 | 0.009 | 0.010 |
| 1.75 | 0.008 | 0.008 | 0.009 | 0.010 | 0.012 | 0.013 |
| 2.25 | 0.008 | 0.008 | 0.010 | 0.012 | 0.014 | 0.015 |
| 2.75 | 0.010 | 0.010 | 0.013 | 0.017 | 0.018 | 0.019 |
| 3.25 | 0.017 | 0.017 | 0.018 | 0.020 | 0.019 | 0.021 |
| 3.75 | 0.018 | 0.017 | 0.020 | 0.019 | 0.018 | 0.020 |
| 4.25 | 0.016 | 0.015 | 0.017 | 0.017 | 0.019 | 0.020 |
| 4.75 | 0.016 | 0.015 | 0.015 | 0.017 | 0.020 | 0.023 |
| 5.25 | 0.014 | 0.016 | 0.016 | 0.019 | 0.023 | 0.025 |
| 5.75 | 0.019 | 0.020 | 0.020 | 0.022 | 0.026 | 0.029 |
| 6.25 | 0.024 | 0.023 | 0.027 | 0.027 | 0.030 | 0.033 |
| 6.75 | 0.026 | 0.026 | 0.033 | 0.032 | 0.034 | 0.038 |
| 7.25 | 0.029 | 0.030 | 0.035 | 0.036 | 0.038 | 0.043 |
| 7.75 | 0.026 | 0.030 | 0.037 | 0.042 | 0.044 | 0.047 |
| 8.25 | 0.038 | 0.038 | 0.043 | 0.046 | 0.050 | 0.054 |
| 8.75 | 0.050 | 0.048 | 0.050 | 0.051 | 0.052 | 0.056 |
| 9.25 | 0.052 | 0.046 | 0.051 | 0.054 | 0.056 | 0.057 |
| 9.75 | 0.037 | 0.051 | 0.057 | 0.056 | 0.057 | 0.057 |
| 10.25 | 0.055 | 0.065 | 0.063 | 0.056 | 0.056 | 0.058 |
| 10.75 | 0.071 | 0.064 | 0.057 | 0.054 | 0.056 | 0.062 |
| 11.25 | 0.059 | 0.052 | 0.050 | 0.052 | 0.058 | 0.066 |
| 11.75 | 0.048 | 0.039 | 0.047 | 0.054 | 0.066 | 0.073 |
| 12.25 | 0.034 | 0.033 | 0.049 | 0.064 | 0.080 | 0.086 |
| 12.75 | 0.023 | 0.041 | 0.062 | 0.079 | 0.097 | 0.099 |
| 13.25 | 0.043 | 0.063 | 0.086 | 0.101 | 0.109 | 0.105 |
| 13.75 | 0.079 | 0.096 | 0.108 | 0.118 | 0.114 | 0.108 |
| 14.25 | 0.112 | 0.119 | 0.123 | 0.127 | 0.116 | 0.109 |
| 14.75 | 0.124 | 0.126 | 0.129 | 0.128 | 0.114 | 0.102 |
| 15.25 | 0.130 | 0.134 | 0.130 | 0.121 | 0.105 | 0.092 |
| 15.75 | 0.132 | 0.131 | 0.127 | 0.108 | 0.091 | 0.079 |
| 16.25 | 0.132 | 0.136 | 0.114 | 0.093 | 0.078 | 0.067 |
| 16.75 | 0.140 | 0.139 | 0.094 | 0.077 | 0.066 | 0.056 |
| 17.25 | 0.132 | 0.117 | 0.075 | 0.062 | 0.054 | 0.046 |
| 17.75 | 0.114 | 0.080 | 0.060 | 0.049 | 0.040 | 0.037 |
| 18.25 | 0.079 | 0.056 | 0.044 | 0.036 | 0.029 | 0.029 |
| 18.75 | 0.053 | 0.036 | 0.028 | 0.024 | 0.022 | 0.022 |
| 19.25 | 0.017 | 0.015 | 0.016 | 0.016 | 0.016 | 0.017 |
| 19.75 | 0.003 | 0.006 | 0.010 | 0.011 | 0.012 | 0.013 |
| 20.25 | 0.000 | 0.003 | 0.007 | 0.008 | 0.009 | 0.010 |
| 20.75 | 0.000 | 0.002 | 0.005 | 0.006 | 0.008 | 0.008 |
| 21.25 | 0.000 | 0.002 | 0.004 | 0.005 | 0.006 | 0.007 |
| 21.75 | 0.000 | 0.001 | 0.003 | 0.004 | 0.005 | 0.006 |
| 22.25 | 0.000 | 0.001 | 0.002 | 0.003 | 0.004 | 0.005 |

The spectrum of Ga in 1/THz, smoothed by a Gaussian of σ = 0.30 THz, up to 22.2 THz and without the empty rows:

| THz | Harmonic | 300 K | 700 K | 1100 K | 1525 K | 1925 K |
| --- | --- | --- | --- | --- | --- | --- |
| 0.25 | 0.005 | 0.002 | 0.004 | 0.004 | 0.006 | 0.006 |
| 0.75 | 0.010 | 0.009 | 0.014 | 0.015 | 0.019 | 0.021 |
| 1.25 | 0.022 | 0.023 | 0.029 | 0.032 | 0.040 | 0.041 |
| 1.75 | 0.039 | 0.037 | 0.041 | 0.047 | 0.054 | 0.057 |
| 2.25 | 0.039 | 0.042 | 0.044 | 0.053 | 0.058 | 0.065 |
| 2.75 | 0.036 | 0.038 | 0.047 | 0.062 | 0.070 | 0.085 |
| 3.25 | 0.045 | 0.054 | 0.065 | 0.083 | 0.101 | 0.117 |
| 3.75 | 0.066 | 0.084 | 0.104 | 0.119 | 0.146 | 0.156 |
| 4.25 | 0.112 | 0.126 | 0.149 | 0.169 | 0.177 | 0.178 |
| 4.75 | 0.191 | 0.183 | 0.172 | 0.179 | 0.163 | 0.159 |
| 5.25 | 0.172 | 0.173 | 0.142 | 0.138 | 0.135 | 0.141 |
| 5.75 | 0.145 | 0.138 | 0.126 | 0.126 | 0.137 | 0.141 |
| 6.25 | 0.110 | 0.126 | 0.155 | 0.144 | 0.147 | 0.144 |
| 6.75 | 0.143 | 0.154 | 0.178 | 0.160 | 0.143 | 0.137 |
| 7.25 | 0.196 | 0.191 | 0.171 | 0.154 | 0.123 | 0.112 |
| 7.75 | 0.159 | 0.144 | 0.128 | 0.119 | 0.096 | 0.082 |
| 8.25 | 0.112 | 0.107 | 0.097 | 0.082 | 0.073 | 0.058 |
| 8.75 | 0.103 | 0.085 | 0.070 | 0.054 | 0.048 | 0.040 |
| 9.25 | 0.068 | 0.043 | 0.039 | 0.034 | 0.030 | 0.026 |
| 9.75 | 0.023 | 0.023 | 0.023 | 0.023 | 0.021 | 0.019 |
| 10.25 | 0.012 | 0.018 | 0.017 | 0.016 | 0.017 | 0.017 |
| 10.75 | 0.014 | 0.015 | 0.015 | 0.014 | 0.015 | 0.014 |
| 11.25 | 0.012 | 0.014 | 0.013 | 0.013 | 0.013 | 0.013 |
| 11.75 | 0.014 | 0.013 | 0.013 | 0.013 | 0.013 | 0.013 |
| 12.25 | 0.015 | 0.013 | 0.013 | 0.013 | 0.013 | 0.013 |
| 12.75 | 0.010 | 0.014 | 0.014 | 0.013 | 0.013 | 0.013 |
| 13.25 | 0.015 | 0.016 | 0.014 | 0.013 | 0.013 | 0.013 |
| 13.75 | 0.016 | 0.017 | 0.014 | 0.013 | 0.013 | 0.012 |
| 14.25 | 0.018 | 0.017 | 0.013 | 0.013 | 0.012 | 0.012 |
| 14.75 | 0.016 | 0.015 | 0.012 | 0.012 | 0.011 | 0.011 |
| 15.25 | 0.015 | 0.014 | 0.010 | 0.010 | 0.010 | 0.010 |
| 15.75 | 0.013 | 0.011 | 0.009 | 0.008 | 0.009 | 0.009 |
| 16.25 | 0.008 | 0.008 | 0.007 | 0.007 | 0.008 | 0.008 |
| 16.75 | 0.005 | 0.007 | 0.006 | 0.006 | 0.007 | 0.007 |
| 17.25 | 0.004 | 0.006 | 0.005 | 0.006 | 0.006 | 0.006 |
| 17.75 | 0.004 | 0.005 | 0.005 | 0.005 | 0.006 | 0.005 |
| 18.25 | 0.004 | 0.004 | 0.004 | 0.004 | 0.005 | 0.005 |
| 18.75 | 0.003 | 0.003 | 0.003 | 0.003 | 0.004 | 0.004 |
| 19.25 | 0.001 | 0.002 | 0.002 | 0.003 | 0.003 | 0.003 |
| 19.75 | 0.000 | 0.001 | 0.002 | 0.002 | 0.003 | 0.003 |
| 20.25 | 0.000 | 0.001 | 0.001 | 0.002 | 0.002 | 0.002 |
| 20.75 | 0.000 | 0.001 | 0.001 | 0.001 | 0.002 | 0.002 |
| 21.25 | 0.000 | 0.000 | 0.001 | 0.001 | 0.002 | 0.002 |
| 21.75 | 0.000 | 0.000 | 0.001 | 0.001 | 0.001 | 0.002 |
| 22.25 | 0.000 | 0.000 | 0.001 | 0.001 | 0.001 | 0.001 |

The spectrum of Ir in 1/THz, smoothed by a Gaussian of σ = 0.30 THz, up to 22.2 THz and without the empty rows:

| THz | Harmonic | 300 K | 700 K | 1100 K | 1525 K | 1925 K |
| --- | --- | --- | --- | --- | --- | --- |
| 0.25 | 0.014 | 0.005 | 0.011 | 0.010 | 0.015 | 0.016 |
| 0.75 | 0.028 | 0.030 | 0.037 | 0.039 | 0.049 | 0.051 |
| 1.25 | 0.068 | 0.072 | 0.077 | 0.080 | 0.093 | 0.089 |
| 1.75 | 0.089 | 0.087 | 0.097 | 0.099 | 0.117 | 0.115 |
| 2.25 | 0.090 | 0.091 | 0.107 | 0.116 | 0.135 | 0.140 |
| 2.75 | 0.109 | 0.116 | 0.142 | 0.174 | 0.179 | 0.191 |
| 3.25 | 0.192 | 0.203 | 0.208 | 0.225 | 0.213 | 0.226 |
| 3.75 | 0.234 | 0.231 | 0.243 | 0.220 | 0.200 | 0.207 |
| 4.25 | 0.201 | 0.174 | 0.180 | 0.173 | 0.163 | 0.163 |
| 4.75 | 0.114 | 0.113 | 0.122 | 0.130 | 0.132 | 0.132 |
| 5.25 | 0.084 | 0.097 | 0.106 | 0.110 | 0.103 | 0.102 |
| 5.75 | 0.101 | 0.118 | 0.092 | 0.086 | 0.079 | 0.076 |
| 6.25 | 0.114 | 0.106 | 0.075 | 0.064 | 0.061 | 0.058 |
| 6.75 | 0.076 | 0.071 | 0.059 | 0.051 | 0.047 | 0.048 |
| 7.25 | 0.055 | 0.055 | 0.045 | 0.041 | 0.038 | 0.039 |
| 7.75 | 0.045 | 0.039 | 0.034 | 0.034 | 0.033 | 0.032 |
| 8.25 | 0.031 | 0.031 | 0.030 | 0.029 | 0.029 | 0.027 |
| 8.75 | 0.035 | 0.032 | 0.028 | 0.024 | 0.024 | 0.022 |
| 9.25 | 0.026 | 0.022 | 0.020 | 0.019 | 0.019 | 0.017 |
| 9.75 | 0.012 | 0.015 | 0.015 | 0.015 | 0.015 | 0.015 |
| 10.25 | 0.010 | 0.014 | 0.012 | 0.012 | 0.013 | 0.013 |
| 10.75 | 0.012 | 0.012 | 0.010 | 0.010 | 0.012 | 0.014 |
| 11.25 | 0.009 | 0.008 | 0.008 | 0.009 | 0.013 | 0.015 |
| 11.75 | 0.005 | 0.005 | 0.008 | 0.011 | 0.016 | 0.016 |
| 12.25 | 0.004 | 0.005 | 0.009 | 0.014 | 0.020 | 0.019 |
| 12.75 | 0.003 | 0.008 | 0.015 | 0.020 | 0.024 | 0.021 |
| 13.25 | 0.008 | 0.018 | 0.024 | 0.026 | 0.025 | 0.020 |
| 13.75 | 0.025 | 0.031 | 0.030 | 0.028 | 0.023 | 0.018 |
| 14.25 | 0.034 | 0.034 | 0.031 | 0.026 | 0.020 | 0.016 |
| 14.75 | 0.031 | 0.032 | 0.027 | 0.021 | 0.017 | 0.014 |
| 15.25 | 0.029 | 0.028 | 0.023 | 0.017 | 0.015 | 0.012 |
| 15.75 | 0.022 | 0.021 | 0.018 | 0.014 | 0.011 | 0.010 |
| 16.25 | 0.017 | 0.017 | 0.014 | 0.011 | 0.009 | 0.008 |
| 16.75 | 0.014 | 0.016 | 0.011 | 0.009 | 0.007 | 0.006 |
| 17.25 | 0.014 | 0.015 | 0.009 | 0.007 | 0.006 | 0.005 |
| 17.75 | 0.014 | 0.010 | 0.007 | 0.005 | 0.004 | 0.004 |
| 18.25 | 0.008 | 0.007 | 0.005 | 0.004 | 0.003 | 0.003 |
| 18.75 | 0.006 | 0.004 | 0.003 | 0.002 | 0.002 | 0.002 |
| 19.25 | 0.002 | 0.002 | 0.002 | 0.002 | 0.002 | 0.002 |
| 19.75 | 0.001 | 0.001 | 0.001 | 0.001 | 0.001 | 0.001 |
| 20.25 | 0.000 | 0.000 | 0.001 | 0.001 | 0.001 | 0.001 |
| 20.75 | 0.000 | 0.000 | 0.000 | 0.001 | 0.001 | 0.001 |
| 21.25 | 0.000 | 0.000 | 0.000 | 0.001 | 0.001 | 0.001 |
| 21.75 | 0.000 | 0.000 | 0.000 | 0.000 | 0.001 | 0.001 |
| 22.25 | 0.000 | 0.000 | 0.000 | 0.000 | 0.001 | 0.001 |

The spectrum of Pb in 1/THz, smoothed by a Gaussian of σ = 0.30 THz, up to 22.2 THz and without the empty rows:

| THz | Harmonic | 300 K | 700 K | 1100 K | 1525 K | 1925 K |
| --- | --- | --- | --- | --- | --- | --- |
| 0.25 | 0.015 | 0.008 | 0.037 | 0.053 | 0.056 | 0.069 |
| 0.75 | 0.048 | 0.078 | 0.118 | 0.142 | 0.165 | 0.199 |
| 1.25 | 0.241 | 0.267 | 0.272 | 0.277 | 0.330 | 0.366 |
| 1.75 | 0.433 | 0.420 | 0.441 | 0.455 | 0.465 | 0.483 |
| 2.25 | 0.487 | 0.502 | 0.488 | 0.448 | 0.412 | 0.373 |
| 2.75 | 0.349 | 0.326 | 0.283 | 0.264 | 0.233 | 0.197 |
| 3.25 | 0.192 | 0.168 | 0.137 | 0.139 | 0.120 | 0.105 |
| 3.75 | 0.089 | 0.086 | 0.077 | 0.072 | 0.065 | 0.060 |
| 4.25 | 0.038 | 0.038 | 0.041 | 0.040 | 0.040 | 0.037 |
| 4.75 | 0.022 | 0.026 | 0.026 | 0.026 | 0.027 | 0.025 |
| 5.25 | 0.018 | 0.019 | 0.017 | 0.016 | 0.016 | 0.016 |
| 5.75 | 0.010 | 0.011 | 0.010 | 0.011 | 0.011 | 0.011 |
| 6.25 | 0.007 | 0.008 | 0.008 | 0.008 | 0.008 | 0.008 |
| 6.75 | 0.006 | 0.006 | 0.006 | 0.006 | 0.007 | 0.006 |
| 7.25 | 0.005 | 0.006 | 0.005 | 0.005 | 0.005 | 0.005 |
| 7.75 | 0.005 | 0.005 | 0.004 | 0.005 | 0.004 | 0.004 |
| 8.25 | 0.005 | 0.005 | 0.004 | 0.004 | 0.004 | 0.003 |
| 8.75 | 0.004 | 0.004 | 0.003 | 0.003 | 0.003 | 0.003 |
| 9.25 | 0.002 | 0.002 | 0.002 | 0.002 | 0.002 | 0.002 |
| 9.75 | 0.001 | 0.001 | 0.002 | 0.002 | 0.002 | 0.002 |
| 10.25 | 0.001 | 0.001 | 0.001 | 0.001 | 0.002 | 0.002 |
| 10.75 | 0.001 | 0.001 | 0.001 | 0.001 | 0.001 | 0.001 |
| 11.25 | 0.001 | 0.001 | 0.001 | 0.001 | 0.001 | 0.001 |
| 11.75 | 0.001 | 0.001 | 0.001 | 0.001 | 0.001 | 0.001 |
| 12.25 | 0.000 | 0.000 | 0.001 | 0.001 | 0.001 | 0.001 |
| 12.75 | 0.000 | 0.000 | 0.001 | 0.001 | 0.001 | 0.001 |
| 13.25 | 0.000 | 0.000 | 0.001 | 0.001 | 0.001 | 0.001 |
| 13.75 | 0.000 | 0.000 | 0.000 | 0.001 | 0.001 | 0.001 |
| 14.25 | 0.000 | 0.000 | 0.001 | 0.001 | 0.001 | 0.001 |
| 14.75 | 0.000 | 0.001 | 0.001 | 0.001 | 0.001 | 0.001 |
| 15.25 | 0.000 | 0.001 | 0.001 | 0.001 | 0.001 | 0.001 |
| 15.75 | 0.000 | 0.001 | 0.000 | 0.001 | 0.001 | 0.001 |
| 16.25 | 0.000 | 0.000 | 0.000 | 0.001 | 0.001 | 0.001 |
| 16.75 | 0.000 | 0.001 | 0.001 | 0.001 | 0.001 | 0.001 |
| 17.25 | 0.000 | 0.001 | 0.001 | 0.001 | 0.001 | 0.001 |
| 17.75 | 0.001 | 0.001 | 0.001 | 0.001 | 0.000 | 0.000 |
| 18.25 | 0.001 | 0.001 | 0.001 | 0.000 | 0.000 | 0.000 |
| 18.75 | 0.001 | 0.000 | 0.000 | 0.000 | 0.000 | 0.000 |

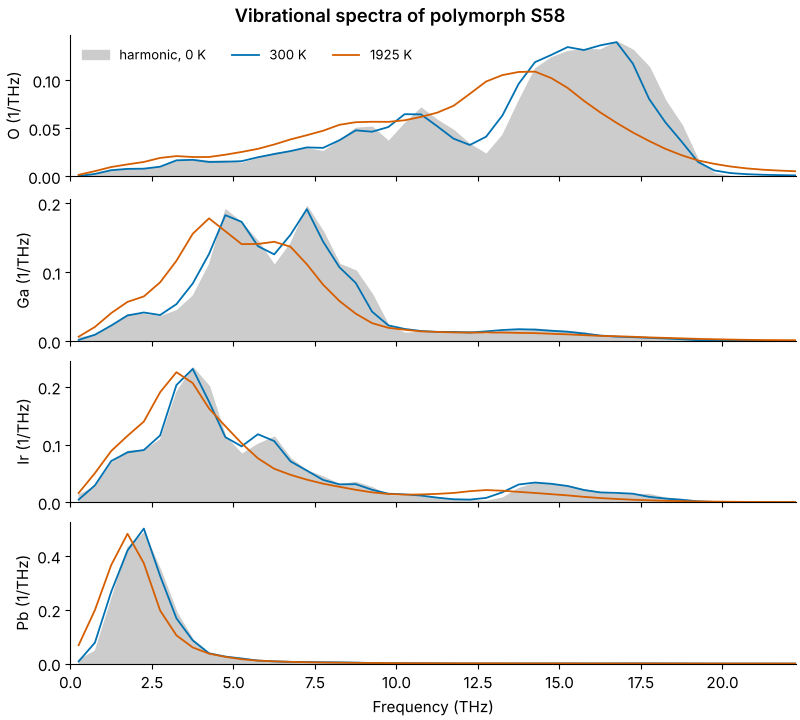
Each element's vibrational spectrum in polymorph S58, from its velocities at 300 and 1925 K, over the harmonic spectrum of the same box at 0 K (grey). Each curve has an area of 1.

Each element's mean frequency is the first moment of its spectrum before smoothing, from 0.2 THz to a quarter above the highest harmonic mode. Broad tails count in it, so it can rise while the peaks fall. The table has it in THz, with the error from the scatter between parts of the run, and its change from the harmonic one.

| Element | Harmonic | 300 K | 700 K | 1100 K | 1525 K | 1925 K |
| --- | --- | --- | --- | --- | --- | --- |
| O | 13.44 | 13.30 ± 0.09 (−1.0%) | 12.88 ± 0.03 (−4.1%) | 12.65 ± 0.04 (−5.9%) | 12.37 ± 0.03 (−7.9%) | 12.12 ± 0.02 (−9.8%) |
| Ga | 6.77 | 6.73 ± 0.03 (−0.5%) | 6.53 ± 0.03 (−3.6%) | 6.34 ± 0.03 (−6.3%) | 6.19 ± 0.02 (−8.6%) | 6.05 ± 0.01 (−10.7%) |
| Ir | 5.79 | 5.89 ± 0.03 (+1.6%) | 5.55 ± 0.06 (−4.2%) | 5.36 ± 0.05 (−7.5%) | 5.20 ± 0.02 (−10.3%) | 5.04 ± 0.07 (−13.0%) |
| Pb | 2.47 | 2.46 ± 0.02 (−0.3%) | 2.35 ± 0.04 (−4.8%) | 2.32 ± 0.01 (−6.2%) | 2.25 ± 0.02 (−8.8%) | 2.16 ± 0.03 (−12.5%) |

